# Simulated properties of SiMo3H22, polymorph S5

The nominal charges in SiMo3H22 are Si +4, Mo +6 and H -1. A structure search gave the polymorphs and their orderings their names. “The learned potential” is the interatomic potential of that search. These logs supplement a report on the compound, whose other calculations supply the inputs that aren't derived here.

S5, an ordered state, as relaxed in r²SCAN+rVV10 with no U, in fractional coordinates:
P1; a 2.933, b 5.045, c 39.322, α 87.9, β 89.6, γ 90.0
Si 0.622 0.578 0.117
Si 0.640 0.638 0.903
Mo 0.631 0.640 0.010
Mo 0.635 0.982 0.951
Mo 0.126 0.452 0.069
Mo 0.136 0.486 0.951
Mo 0.626 0.949 0.069
Mo 0.131 0.134 0.010
H 0.128 0.792 0.041
H 0.137 0.162 0.928
H 0.133 0.810 0.979
H 0.124 0.115 0.092
H 0.639 0.960 0.903
H 0.628 0.299 0.040
H 0.622 0.899 0.117
H 0.633 0.316 0.980
H 0.900 0.887 0.651
H 0.441 0.936 0.410
H 0.000 0.398 0.543
H 0.875 0.409 0.464
H 0.393 0.901 0.491
H 0.764 0.802 0.663
H 0.575 0.838 0.420
H 0.511 0.825 0.505
H 0.993 0.339 0.450
H 0.137 0.302 0.533
H 0.162 0.456 0.381
H 0.614 0.794 0.582
H 0.860 0.792 0.737
H 0.762 0.984 0.328
H 0.333 0.375 0.624
H 0.686 0.959 0.254
H 0.130 0.500 0.300
H 0.323 0.397 0.701
H 0.188 0.083 0.841
H 0.636 0.885 0.339
H 0.222 0.309 0.610
H 0.050 0.996 0.179
H 0.010 0.902 0.731
H 0.050 0.486 0.211
H 0.351 0.572 0.803
H 0.554 0.049 0.243
H 0.498 0.677 0.795
H 0.260 0.409 0.289
H 0.475 0.293 0.694
H 0.172 0.098 0.168
H 0.750 0.892 0.572
H 0.186 0.561 0.223
H 0.059 0.196 0.849
H 0.025 0.357 0.372
H 0.644 0.623 0.865
H 0.618 0.541 0.155
Si has 2 H at 1.49–1.62 Å; Mo has 4 or 6 H at 1.89–2.08 Å; H–H contacts of 0.74–0.75 Å; Si–Mo contacts of 2.49 Å; Mo–Mo contacts of 2.83–2.90 Å.
By those neighbours, no two Si share an anion; the Mo polyhedra share corners and edges with one another and form sheets. All the bonds between cations and anions together form isolated groups and sheets.

A calculation below may use another cell or other axes, or relax the structure again.

## Charges and bonding of SiMo3H22 in polymorph S5

It is one ordered structure, in space group P1.

Bader's analysis divides space at the surfaces across which the electron density has no gradient, so that each nucleus has a basin. The basins were found in the density of all electrons, rebuilt from the projector-augmented waves, with the weights of Yu and Trinkle in critic2. The smooth valence density was then added up in them, since a grid can't resolve the cusps at the nuclei.

The cell has 52 atoms, and these vectors in Å, which fix the axes x, y and z and all fractional coordinates: a₁ = (2.9326, -0.0004, 0.0000); a₂ = (0.0015, 5.0446, -0.0010); a₃ = (0.2480, 1.4436, 39.2948). The density is that of r²SCAN+rVV10 in VASP at 600 eV, on an 11×7×1 mesh of k-points, and is tabulated on a grid of 48×80×576 points.

```
       N       E                     dE             d eps       ncg     rms          rms(c)
DAV:   1    -0.337268547454E+03   -0.33727E+03   -0.29192E+01 14896   0.337E+01    0.168E+01
DAV:   2    -0.345558925548E+03   -0.82904E+01   -0.10773E+02 15640   0.400E+01    0.245E+01
DAV:   3    -0.325658797800E+03    0.19900E+02   -0.49764E+01 14944   0.273E+01    0.477E+00
DAV:   4    -0.327003707244E+03   -0.13449E+01   -0.52670E+00 13224   0.741E+00    0.281E+00
DAV:   5    -0.327027601699E+03   -0.23894E-01   -0.63737E-01 14176   0.348E+00    0.223E+00
DAV:   6    -0.326977033027E+03    0.50569E-01   -0.24702E-01 14312   0.228E+00    0.154E+00
DAV:   7    -0.326972694177E+03    0.43388E-02   -0.23594E-01 15424   0.252E+00    0.117E+00
DAV:   8    -0.326950530462E+03    0.22164E-01   -0.17769E-01 13496   0.185E+00    0.492E-01
DAV:   9    -0.326951562079E+03   -0.10316E-02   -0.34447E-02 14696   0.105E+00    0.417E-01
DAV:  10    -0.326948948269E+03    0.26138E-02   -0.79375E-03 14512   0.570E-01    0.254E-01
DAV:  11    -0.326947602040E+03    0.13462E-02   -0.15259E-03 14072   0.221E-01    0.158E-01
DAV:  12    -0.326945839968E+03    0.17621E-02   -0.16518E-03 13592   0.219E-01    0.721E-02
DAV:  13    -0.326944997749E+03    0.84222E-03   -0.35257E-04 13032   0.119E-01    0.638E-02
DAV:  14    -0.326944283325E+03    0.71442E-03   -0.21015E-04 10760   0.117E-01    0.599E-02
DAV:  15    -0.326943552674E+03    0.73065E-03   -0.28309E-04 11176   0.141E-01    0.536E-02
DAV:  16    -0.326942051966E+03    0.15007E-02   -0.83385E-04 11264   0.212E-01    0.378E-02
DAV:  17    -0.326941426038E+03    0.62593E-03   -0.97024E-04 11224   0.143E-01    0.258E-02
DAV:  18    -0.326940948723E+03    0.47731E-03   -0.48071E-04 10208   0.117E-01    0.209E-02
DAV:  19    -0.326940570512E+03    0.37821E-03   -0.41146E-04  9560   0.891E-02    0.197E-02
DAV:  20    -0.326940278045E+03    0.29247E-03   -0.22152E-04  9288   0.693E-02    0.158E-02
DAV:  21    -0.326939858663E+03    0.41938E-03   -0.15610E-04 10592   0.877E-02    0.208E-02
DAV:  22    -0.326939776179E+03    0.82484E-04   -0.26464E-04  8952   0.445E-02    0.186E-02
DAV:  23    -0.326939560179E+03    0.21600E-03   -0.51586E-05  8896   0.581E-02    0.132E-02
DAV:  24    -0.326939255002E+03    0.30518E-03   -0.81163E-05  9816   0.116E-01    0.162E-02
DAV:  25    -0.326939269890E+03   -0.14888E-04   -0.29253E-04  8808   0.322E-02    0.125E-02
DAV:  26    -0.326939237587E+03    0.32304E-04   -0.42167E-06  7240   0.190E-02    0.880E-03
DAV:  27    -0.326939123308E+03    0.11428E-03   -0.44632E-05  8768   0.813E-02    0.115E-02
DAV:  28    -0.326939114832E+03    0.84764E-05   -0.97503E-05  9032   0.253E-02
   1 F= -.32693911E+03 E0= -.32692407E+03  d E =-.300992E-01
```

This is critic2's table, with the atoms in order of atomic number. Volumes are in bohr³, each of 0.14818 Å³. The last column has the valence electrons in each basin, and the columns cp, ncp and mult, which label the sites, aren't used. Nor are Pop and Lap, the sums of the whole density and its Laplacian, which the cusps spoil.

```
* Integrated atomic properties
# Integrable properties 1 to 4
# Id   cp   ncp   Name  Z   mult     Volume            Pop             Lap          electrons
  1    1    1      H    1   --   2.32553883E+01  1.48433292E+00 -1.32625234E-01  1.48435149E+00
  2    2    2      H    1   --   3.76636968E+01  1.41419201E+00 -7.68829116E-02  1.41421768E+00
  3    3    3      H    1   --   2.32695532E+01  1.48481060E+00 -9.07774164E-02  1.48482753E+00
  4    4    4      H    1   --   3.72666344E+01  1.41418137E+00 -7.06019352E-02  1.41418348E+00
  5    5    5      H    1   --   5.63679811E+01  1.58042696E+00  9.39783508E-02  1.57781819E+00
  6    6    6      H    1   --   2.38773607E+01  1.48169461E+00  6.26355654E-02  1.48170133E+00
  7    7    7      H    1   --   5.53046606E+01  1.58148099E+00 -5.32869297E-01  1.57885628E+00
  8    8    8      H    1   --   2.38741068E+01  1.48154800E+00  3.33906615E-02  1.48158459E+00
  9    9    9      H    1   --   7.92224179E+01  1.00463422E+00 -1.23629043E-02  1.00488012E+00
  10   10   10     H    1   --   8.08519543E+01  1.01438456E+00  3.41815250E-04  1.01428423E+00
  11   11   11     H    1   --   7.62232908E+01  9.80580151E-01  1.11447245E-04  9.80211568E-01
  12   12   12     H    1   --   8.06271123E+01  1.00215180E+00 -2.07291373E-02  1.00187520E+00
  13   13   13     H    1   --   7.95817950E+01  9.90674875E-01  1.46451553E-03  9.90355800E-01
  14   14   14     H    1   --   7.72638542E+01  9.95870405E-01 -9.84604858E-03  9.96104901E-01
  15   15   15     H    1   --   7.91103195E+01  9.85569559E-01 -6.86509343E-03  9.85286980E-01
  16   16   16     H    1   --   7.98104805E+01  1.00930369E+00  3.26206064E-03  1.00903766E+00
  17   17   17     H    1   --   8.05773995E+01  9.97853386E-01  3.59505867E-02  9.97616962E-01
  18   18   18     H    1   --   7.93552206E+01  1.01945677E+00  1.56490347E-02  1.01934295E+00
  19   19   19     H    1   --   7.97837083E+01  1.00160412E+00 -3.63721226E-02  1.00147354E+00
  20   20   20     H    1   --   7.73260886E+01  9.93516850E-01  1.26289108E-02  9.93434846E-01
  21   21   21     H    1   --   8.61168374E+01  9.93566047E-01 -9.60351111E-03  9.93581482E-01
  22   22   22     H    1   --   8.09278267E+01  1.00446669E+00 -1.88844864E-02  1.00441918E+00
  23   23   23     H    1   --   7.86235350E+01  9.96689059E-01  2.28637833E-03  9.96835633E-01
  24   24   24     H    1   --   8.17273459E+01  1.01192944E+00  1.07999263E-02  1.01202199E+00
  25   25   25     H    1   --   8.15828078E+01  1.00465015E+00  3.67141955E-02  1.00462115E+00
  26   26   26     H    1   --   8.91003213E+01  1.00864213E+00  9.53081693E-03  1.00889394E+00
  27   27   27     H    1   --   8.47549578E+01  9.86252193E-01 -3.82207526E-02  9.86290232E-01
  28   28   28     H    1   --   8.11155121E+01  9.95340659E-01 -1.43846319E-03  9.95218988E-01
  29   29   29     H    1   --   7.82379840E+01  1.00303325E+00  4.27392568E-03  1.00312170E+00
  30   30   30     H    1   --   6.92206816E+01  1.00784059E+00 -1.21796185E-02  1.00796053E+00
  31   31   31     H    1   --   9.70965368E+01  1.00639079E+00  1.38522631E-02  1.00644674E+00
  32   32   32     H    1   --   6.87819181E+01  9.90617344E-01 -1.92370668E-01  9.90607966E-01
  33   33   33     H    1   --   9.84430113E+01  1.00492203E+00  4.02133717E-02  1.00488956E+00
  34   34   34     H    1   --   7.38222234E+01  9.87355433E-01 -6.61248100E-03  9.87313556E-01
  35   35   35     H    1   --   9.38090646E+01  9.96039392E-01  1.10924384E-02  9.95964483E-01
  36   36   36     H    1   --   7.88637923E+01  9.95683984E-01  5.03018706E-02  9.95633624E-01
  37   37   37     H    1   --   8.11466436E+01  9.91006087E-01  5.07506460E-03  9.91154396E-01
  38   38   38     H    1   --   6.16747383E+01  9.96675773E-01  8.09506540E-02  9.96653899E-01
  39   39   39     H    1   --   7.78188514E+01  1.00663221E+00  1.24576987E-03  1.00656693E+00
  40   40   40     H    1   --   7.31629524E+01  1.01190273E+00 -1.02085837E-02  1.01204863E+00
  41   41   41     H    1   --   7.04891358E+01  1.01800770E+00 -7.60694233E-02  1.01817005E+00
  42   42   42     H    1   --   7.96085030E+01  9.98597455E-01 -3.95097477E-02  9.98485694E-01
  43   43   43     H    1   --   8.97897754E+01  1.62557517E+00  1.53825846E-01  1.62096337E+00
  44   44   44     H    1   --   8.64239254E+01  1.62414166E+00  4.20344934E-01  1.61950565E+00
  45   45   45     Si   14  --   9.19237329E+01  1.29116061E+01 -3.69480875E-01  3.02163818E+00
  46   46   46     Si   14  --   9.21920009E+01  1.33007568E+01 -5.76587884E-01  3.02183669E+00
  47   47   47     Mo   42  --   9.24053285E+01  4.13070901E+01  4.71396043E-02  1.35186855E+01
  48   48   48     Mo   42  --   9.26121433E+01  3.97430576E+01  4.22423836E-01  1.32904640E+01
  49   49   49     Mo   42  --   9.77561794E+01  5.29367123E+01  2.03589333E-01  1.35701261E+01
  50   50   50     Mo   42  --   9.75945568E+01  4.01827151E+01  2.40967223E-02  1.35684369E+01
  51   51   51     Mo   42  --   9.24582949E+01  4.20444251E+01  6.91724986E-01  1.32888920E+01
  52   52   52     Mo   42  --   9.30825717E+01  4.07770028E+01 -1.47796290E-01  1.35511062E+01
------------------------------------------------------------------------------------------------
  Sum                            3.92297671E+03  3.32387592E+02  1.21627985E-11  1.36000000E+02
```

critic2 took 9.7 s, reading the grids included, with 16 threads (AMD EPYC).

The basins hold 136.000 of the cell's 136 valence electrons, and fill 581.33 of its 581.33 Å³. An atom's charge is the valence count that the calculation gives it, less the electrons N in its basin. Its radius is that of a sphere of the basin's volume.

| Site | Atoms | Fractional position | Valence | N | Charge (e) | Volume (Å³) | Radius (Å) |
| --- | --- | --- | --- | --- | --- | --- | --- |
| Si1 | 1 | 0.622 0.578 0.117 | 4 | 3.022 | +0.978 | 13.62 | 1.48 |
| Si2 | 1 | 0.640 0.638 0.903 | 4 | 3.022 | +0.978 | 13.66 | 1.48 |
| Mo1 | 1 | 0.631 0.640 0.010 | 14 | 13.519 | +0.481 | 13.69 | 1.48 |
| Mo2 | 1 | 0.635 0.982 0.951 | 14 | 13.290 | +0.710 | 13.72 | 1.49 |
| Mo3 | 1 | 0.126 0.452 0.069 | 14 | 13.570 | +0.430 | 14.49 | 1.51 |
| Mo4 | 1 | 0.136 0.486 0.951 | 14 | 13.568 | +0.432 | 14.46 | 1.51 |
| Mo5 | 1 | 0.626 0.949 0.069 | 14 | 13.289 | +0.711 | 13.70 | 1.48 |
| Mo6 | 1 | 0.131 0.134 0.010 | 14 | 13.551 | +0.449 | 13.79 | 1.49 |
| H1 | 1 | 0.128 0.792 0.041 | 1 | 1.484 | -0.484 | 3.45 | 0.94 |
| H2 | 1 | 0.137 0.162 0.928 | 1 | 1.414 | -0.414 | 5.58 | 1.10 |
| H3 | 1 | 0.133 0.810 0.979 | 1 | 1.485 | -0.485 | 3.45 | 0.94 |
| H4 | 1 | 0.124 0.115 0.092 | 1 | 1.414 | -0.414 | 5.52 | 1.10 |
| H5 | 1 | 0.639 0.960 0.903 | 1 | 1.578 | -0.578 | 8.35 | 1.26 |
| H6 | 1 | 0.628 0.299 0.040 | 1 | 1.482 | -0.482 | 3.54 | 0.95 |
| H7 | 1 | 0.622 0.899 0.117 | 1 | 1.579 | -0.579 | 8.20 | 1.25 |
| H8 | 1 | 0.633 0.316 0.980 | 1 | 1.482 | -0.482 | 3.54 | 0.95 |
| H9 | 1 | 0.900 0.887 0.651 | 1 | 1.005 | -0.005 | 11.74 | 1.41 |
| H10 | 1 | 0.441 0.936 0.410 | 1 | 1.014 | -0.014 | 11.98 | 1.42 |
| H11 | 1 | 0.000 0.398 0.543 | 1 | 0.980 | +0.020 | 11.30 | 1.39 |
| H12 | 1 | 0.875 0.409 0.464 | 1 | 1.002 | -0.002 | 11.95 | 1.42 |
| H13 | 1 | 0.393 0.901 0.491 | 1 | 0.990 | +0.010 | 11.79 | 1.41 |
| H14 | 1 | 0.764 0.802 0.663 | 1 | 0.996 | +0.004 | 11.45 | 1.40 |
| H15 | 1 | 0.575 0.838 0.420 | 1 | 0.985 | +0.015 | 11.72 | 1.41 |
| H16 | 1 | 0.511 0.825 0.505 | 1 | 1.009 | -0.009 | 11.83 | 1.41 |
| H17 | 1 | 0.993 0.339 0.450 | 1 | 0.998 | +0.002 | 11.94 | 1.42 |
| H18 | 1 | 0.137 0.302 0.533 | 1 | 1.019 | -0.019 | 11.76 | 1.41 |
| H19 | 1 | 0.162 0.456 0.381 | 1 | 1.002 | -0.002 | 11.82 | 1.41 |
| H20 | 1 | 0.614 0.794 0.582 | 1 | 0.993 | +0.007 | 11.46 | 1.40 |
| H21 | 1 | 0.860 0.792 0.737 | 1 | 0.994 | +0.006 | 12.76 | 1.45 |
| H22 | 1 | 0.762 0.984 0.328 | 1 | 1.004 | -0.004 | 11.99 | 1.42 |
| H23 | 1 | 0.333 0.375 0.624 | 1 | 0.997 | +0.003 | 11.65 | 1.41 |
| H24 | 1 | 0.686 0.959 0.254 | 1 | 1.012 | -0.012 | 12.11 | 1.42 |
| H25 | 1 | 0.130 0.500 0.300 | 1 | 1.005 | -0.005 | 12.09 | 1.42 |
| H26 | 1 | 0.323 0.397 0.701 | 1 | 1.009 | -0.009 | 13.20 | 1.47 |
| H27 | 1 | 0.188 0.083 0.841 | 1 | 0.986 | +0.014 | 12.56 | 1.44 |
| H28 | 1 | 0.636 0.885 0.339 | 1 | 0.995 | +0.005 | 12.02 | 1.42 |
| H29 | 1 | 0.222 0.309 0.610 | 1 | 1.003 | -0.003 | 11.59 | 1.40 |
| H30 | 1 | 0.050 0.996 0.179 | 1 | 1.008 | -0.008 | 10.26 | 1.35 |
| H31 | 1 | 0.010 0.902 0.731 | 1 | 1.006 | -0.006 | 14.39 | 1.51 |
| H32 | 1 | 0.050 0.486 0.211 | 1 | 0.991 | +0.009 | 10.19 | 1.35 |
| H33 | 1 | 0.351 0.572 0.803 | 1 | 1.005 | -0.005 | 14.59 | 1.52 |
| H34 | 1 | 0.554 0.049 0.243 | 1 | 0.987 | +0.013 | 10.94 | 1.38 |
| H35 | 1 | 0.498 0.677 0.795 | 1 | 0.996 | +0.004 | 13.90 | 1.49 |
| H36 | 1 | 0.260 0.409 0.289 | 1 | 0.996 | +0.004 | 11.69 | 1.41 |
| H37 | 1 | 0.475 0.293 0.694 | 1 | 0.991 | +0.009 | 12.02 | 1.42 |
| H38 | 1 | 0.172 0.099 0.168 | 1 | 0.997 | +0.003 | 9.14 | 1.30 |
| H39 | 1 | 0.750 0.892 0.572 | 1 | 1.007 | -0.007 | 11.53 | 1.40 |
| H40 | 1 | 0.186 0.561 0.223 | 1 | 1.012 | -0.012 | 10.84 | 1.37 |
| H41 | 1 | 0.059 0.196 0.849 | 1 | 1.018 | -0.018 | 10.45 | 1.36 |
| H42 | 1 | 0.025 0.357 0.371 | 1 | 0.999 | +0.001 | 11.80 | 1.41 |
| H43 | 1 | 0.644 0.623 0.865 | 1 | 1.621 | -0.621 | 13.31 | 1.47 |
| H44 | 1 | 0.618 0.541 0.155 | 1 | 1.619 | -0.619 | 12.81 | 1.45 |

For an error bar the charges were found again in r²SCAN with lighter settings: 500 eV, an 8×5×1 mesh, a grid of 36×60×480 points and no rVV10.

```
* Integrated atomic properties
# Integrable properties 1 to 4
# Id   cp   ncp   Name  Z   mult     Volume            Pop             Lap          electrons
  1    1    1      H    1   --   2.31064104E+01  1.47765756E+00 -7.33082363E-02  1.47770088E+00
  2    2    2      H    1   --   3.72910747E+01  1.41068990E+00  8.85431477E-02  1.41075072E+00
  3    3    3      H    1   --   2.31247414E+01  1.47831358E+00 -1.05991120E-01  1.47835370E+00
  4    4    4      H    1   --   3.69436272E+01  1.41080442E+00 -3.73360218E-02  1.41082990E+00
  5    5    5      H    1   --   5.63985490E+01  1.57928943E+00 -2.92610183E-01  1.57681460E+00
  6    6    6      H    1   --   2.37629273E+01  1.47657273E+00  2.64609065E-03  1.47660284E+00
  7    7    7      H    1   --   5.52298358E+01  1.57595140E+00  2.32790136E-01  1.57344059E+00
  8    8    8      H    1   --   2.37616153E+01  1.47652529E+00  1.35873587E-02  1.47656209E+00
  9    9    9      H    1   --   7.97994880E+01  1.01372421E+00 -5.67100996E-03  1.01393385E+00
  10   10   10     H    1   --   8.08737788E+01  1.01932212E+00  4.39100677E-03  1.01934288E+00
  11   11   11     H    1   --   7.69276431E+01  9.96896913E-01 -1.43529924E-03  9.96365299E-01
  12   12   12     H    1   --   8.03081073E+01  9.95216425E-01  4.52106441E-03  9.95057351E-01
  13   13   13     H    1   --   8.16420114E+01  1.02127168E+00  5.08327248E-03  1.02098504E+00
  14   14   14     H    1   --   7.64360088E+01  9.86298515E-01  2.37591534E-03  9.86363426E-01
  15   15   15     H    1   --   7.89764284E+01  9.80584968E-01 -1.96396227E-03  9.80515952E-01
  16   16   16     H    1   --   7.78781919E+01  9.78858636E-01 -2.96883358E-03  9.78386558E-01
  17   17   17     H    1   --   8.11333648E+01  1.00496860E+00 -6.60206772E-03  1.00480066E+00
  18   18   18     H    1   --   7.84724627E+01  1.00312904E+00 -1.51991281E-03  1.00252112E+00
  19   19   19     H    1   --   7.89530157E+01  9.93023920E-01  3.75797608E-04  9.93054822E-01
  20   20   20     H    1   --   7.72735488E+01  9.91163810E-01 -1.78130588E-03  9.90704406E-01
  21   21   21     H    1   --   8.69463466E+01  9.85662158E-01 -7.26712331E-03  9.85897969E-01
  22   22   22     H    1   --   7.86706175E+01  9.71684720E-01  1.37889463E-02  9.71457899E-01
  23   23   23     H    1   --   7.88275060E+01  9.96066173E-01  6.35232139E-04  9.95881696E-01
  24   24   24     H    1   --   8.03983562E+01  9.84458597E-01 -1.43311667E-02  9.84440277E-01
  25   25   25     H    1   --   8.02783318E+01  9.84173068E-01  4.94475439E-03  9.84015687E-01
  26   26   26     H    1   --   8.93843918E+01  1.01541176E+00 -3.89302601E-03  1.01596927E+00
  27   27   27     H    1   --   8.58814558E+01  1.00171461E+00 -1.22857970E-02  1.00169326E+00
  28   28   28     H    1   --   8.33801536E+01  1.02818684E+00  3.22896973E-03  1.02834472E+00
  29   29   29     H    1   --   7.84355180E+01  1.00422969E+00  4.96177677E-04  1.00397312E+00
  30   30   30     H    1   --   6.90225597E+01  9.97190157E-01 -3.18475854E-02  9.97276704E-01
  31   31   31     H    1   --   9.65821015E+01  1.01435156E+00 -8.06419284E-03  1.01480931E+00
  32   32   32     H    1   --   7.01558212E+01  1.01895701E+00  6.36208977E-03  1.01918776E+00
  33   33   33     H    1   --   9.74923247E+01  1.00061671E+00 -1.41474397E-02  1.00050302E+00
  34   34   34     H    1   --   7.53115530E+01  1.01508999E+00  2.25262642E-02  1.01528239E+00
  35   35   35     H    1   --   9.57346123E+01  1.00060174E+00  1.17432341E-02  1.00053007E+00
  36   36   36     H    1   --   8.02561691E+01  1.01622486E+00 -2.45977169E-02  1.01629012E+00
  37   37   37     H    1   --   8.02812933E+01  9.84228234E-01  6.79851647E-03  9.84581365E-01
  38   38   38     H    1   --   6.18658664E+01  1.00707762E+00  8.40410455E-02  1.00717605E+00
  39   39   39     H    1   --   7.76371647E+01  1.00870535E+00  1.97703676E-03  1.00823907E+00
  40   40   40     H    1   --   7.17384829E+01  9.83262987E-01  1.78636723E-02  9.83324864E-01
  41   41   41     H    1   --   6.89221193E+01  1.00253787E+00 -8.54851989E-03  1.00247316E+00
  42   42   42     H    1   --   8.02457756E+01  1.00687242E+00 -4.68168716E-03  1.00690624E+00
  43   43   43     H    1   --   9.04525927E+01  1.62551543E+00  1.11703338E-01  1.62122406E+00
  44   44   44     H    1   --   8.71877438E+01  1.62376496E+00 -1.33503222E-01  1.61935748E+00
  45   45   45     Si   14  --   9.22650007E+01  1.25125506E+01  1.69350113E-01  3.03743420E+00
  46   46   46     Si   14  --   9.23847344E+01  1.27563895E+01  1.18965855E-01  3.03310874E+00
  47   47   47     Mo   42  --   9.24488479E+01  3.97779730E+01 -4.86862412E-01  1.35190424E+01
  48   48   48     Mo   42  --   9.23902531E+01  4.06726981E+01  1.32839421E-01  1.32916297E+01
  49   49   49     Mo   42  --   9.74197580E+01  3.99018019E+01  1.08880350E-02  1.35702367E+01
  50   50   50     Mo   42  --   9.72326609E+01  4.00581040E+01  1.65885417E-03  1.35683835E+01
  51   51   51     Mo   42  --   9.22278922E+01  3.99500046E+01 -2.83315427E-01  1.32900233E+01
  52   52   52     Mo   42  --   9.32258776E+01  4.18666673E+01  4.90407925E-01  1.35582195E+01
------------------------------------------------------------------------------------------------
  Sum                            3.92297671E+03  3.16643037E+02 -1.36252121E-12  1.36000000E+02
```

critic2 took 4.5 s, reading the grids included, with 16 threads (AMD EPYC).

The error bar is the size of the change in each element's mean. It covers the settings, but neither the functional nor the choice of how to divide space.

| Element | First run (e) | Lighter settings (e) | ± |
| --- | --- | --- | --- |
| Si | +0.978 | +0.965 | 0.014 |
| Mo | +0.535 | +0.534 | 0.002 |
| H | -0.117 | -0.117 | 0.001 |

Hirshfeld's rule divides space otherwise. It shares the density at each point among the atoms in proportion to their free, neutral densities, and usually gives smaller charges. Here it was applied to the smooth valence density of the first run.

```
* Integrated atomic properties
# Integrable properties 1 to 4
# Id   cp   ncp   Name  Z   mult     Volume            Pop             Lap          electrons
  1    1    1      H    1   --   1.66482842E+01  1.13400555E+00  5.46786470E-01  1.12841601E+00
  2    2    2      H    1   --   2.67179103E+01  1.10715921E+00  3.06176734E-01  1.10263003E+00
  3    3    3      H    1   --   1.66505897E+01  1.13399906E+00  5.46438320E-01  1.12840998E+00
  4    4    4      H    1   --   2.64917455E+01  1.10728269E+00  3.06841314E-01  1.10273035E+00
  5    5    5      H    1   --   3.57196745E+01  1.06507026E+00  1.12643119E-01  1.05342226E+00
  6    6    6      H    1   --   1.70191264E+01  1.13034626E+00  5.26586599E-01  1.12501250E+00
  7    7    7      H    1   --   3.50206670E+01  1.06502772E+00  1.13291032E-01  1.05335859E+00
  8    8    8      H    1   --   1.70193904E+01  1.13030776E+00  5.26592626E-01  1.12500179E+00
  9    9    9      H    1   --   7.88624360E+01  9.99998648E-01  4.42010643E-03  1.00020484E+00
  10   10   10     H    1   --   7.97259883E+01  1.00022378E+00 -2.41626847E-03  1.00004828E+00
  11   11   11     H    1   --   7.73091468E+01  1.00007760E+00 -2.57499991E-03  9.99828530E-01
  12   12   12     H    1   --   8.08271721E+01  9.99893152E-01  2.58440184E-03  9.99608519E-01
  13   13   13     H    1   --   8.04000730E+01  9.99637012E-01  1.39737622E-03  9.99358414E-01
  14   14   14     H    1   --   7.77288085E+01  1.00185835E+00  2.37981190E-04  1.00211128E+00
  15   15   15     H    1   --   8.01061005E+01  9.99167336E-01  6.49679802E-04  9.98958287E-01
  16   16   16     H    1   --   7.91679037E+01  1.00067792E+00 -2.00883451E-04  1.00038001E+00
  17   17   17     H    1   --   8.06078834E+01  1.00096643E+00  9.20623595E-05  1.00074006E+00
  18   18   18     H    1   --   7.81457839E+01  9.99358616E-01  5.45247245E-04  9.99133199E-01
  19   19   19     H    1   --   7.95108743E+01  1.00035025E+00 -3.99670261E-04  1.00021926E+00
  20   20   20     H    1   --   7.78315576E+01  9.99359459E-01  2.68685969E-03  9.99304024E-01
  21   21   21     H    1   --   9.01593041E+01  1.00055197E+00 -3.95741201E-03  1.00061240E+00
  22   22   22     H    1   --   8.07580182E+01  9.99330165E-01 -1.31956831E-03  9.99258463E-01
  23   23   23     H    1   --   7.89851438E+01  9.99610590E-01  1.42222644E-03  9.99754786E-01
  24   24   24     H    1   --   7.97786247E+01  9.99096262E-01 -4.68306461E-03  9.99125163E-01
  25   25   25     H    1   --   8.10036193E+01  1.00091397E+00  1.28136935E-03  1.00086458E+00
  26   26   26     H    1   --   8.66669042E+01  9.99296387E-01 -3.88129835E-03  9.99495380E-01
  27   27   27     H    1   --   8.23133283E+01  9.99439336E-01 -7.70399658E-03  9.99485957E-01
  28   28   28     H    1   --   8.11121759E+01  9.99576756E-01 -1.20970102E-03  9.99483188E-01
  29   29   29     H    1   --   7.81823285E+01  1.00047304E+00 -3.15371309E-04  1.00055226E+00
  30   30   30     H    1   --   6.79121207E+01  9.98683134E-01 -4.14865514E-03  9.98685019E-01
  31   31   31     H    1   --   9.39426136E+01  9.99278290E-01  2.88287163E-03  9.99307929E-01
  32   32   32     H    1   --   6.99828340E+01  1.00388150E+00  7.87639623E-04  1.00392709E+00
  33   33   33     H    1   --   9.64541580E+01  1.00119681E+00  2.56611063E-03  1.00114719E+00
  34   34   34     H    1   --   7.53494184E+01  9.98911953E-01  6.11207452E-04  9.98937223E-01
  35   35   35     H    1   --   9.63487073E+01  1.00092742E+00 -3.72101935E-03  1.00088142E+00
  36   36   36     H    1   --   7.94659844E+01  1.00057781E+00  2.16418885E-03  1.00055278E+00
  37   37   37     H    1   --   8.24263159E+01  9.98493993E-01 -1.34860885E-03  9.98684298E-01
  38   38   38     H    1   --   6.23290473E+01  1.00484744E+00 -1.38762632E-02  1.00476553E+00
  39   39   39     H    1   --   7.72625299E+01  1.00093956E+00 -2.41387603E-03  1.00085049E+00
  40   40   40     H    1   --   7.29057213E+01  1.00117411E+00  1.05941722E-03  1.00124466E+00
  41   41   41     H    1   --   7.13488150E+01  1.00358156E+00 -1.03159623E-02  1.00357553E+00
  42   42   42     H    1   --   7.97850104E+01  9.99988038E-01  4.54570422E-04  9.99876320E-01
  43   43   43     H    1   --   5.57659011E+01  1.05581717E+00  2.52439083E-02  1.04040993E+00
  44   44   44     H    1   --   5.33963818E+01  1.05447641E+00  2.32672856E-02  1.03908710E+00
  45   45   45     Si   14  --   1.35409352E+02  1.38322951E+01  4.06147324E-01  3.98309254E+00
  46   46   46     Si   14  --   1.37393291E+02  1.42219643E+01  4.01781068E-01  3.98386870E+00
  47   47   47     Mo   42  --   9.94799087E+01  4.16676211E+01 -5.00963803E-01  1.38840302E+01
  48   48   48     Mo   42  --   1.09744861E+02  4.02513386E+01 -6.79040738E-01  1.37992981E+01
  49   49   49     Mo   42  --   1.08186818E+02  5.32508723E+01 -7.23825676E-01  1.38736246E+01
  50   50   50     Mo   42  --   1.08341748E+02  4.04987163E+01 -7.19093483E-01  1.38737304E+01
  51   51   51     Mo   42  --   1.09466788E+02  4.25544896E+01 -6.78562597E-01  1.37995457E+01
  52   52   52     Mo   42  --   9.98078240E+01  4.11144636E+01 -5.01666199E-01  1.38933689E+01
------------------------------------------------------------------------------------------------
  Sum                            3.92297671E+03  3.32387592E+02  6.37567776E-12  1.36000000E+02
```

critic2 took 21.8 s, reading the grids included, with 16 threads (AMD EPYC).

| Element | Valence | Mean N | Hirshfeld charge (e) | Bader charge (e) |
| --- | --- | --- | --- | --- |
| Si | 4 | 3.984 | +0.016 | +0.978 |
| Mo | 14 | 13.854 | +0.146 | +0.535 |
| H | 1 | 1.021 | -0.021 | -0.117 |

The nominal charges are oxidation states that were assumed with the composition, and not calculated, so they need not be this structure's. Against them the mean Bader charges are Si +0.98 for +4 (24%), Mo +0.54 for +6 (9%) and H -0.12 for -1 (12%).

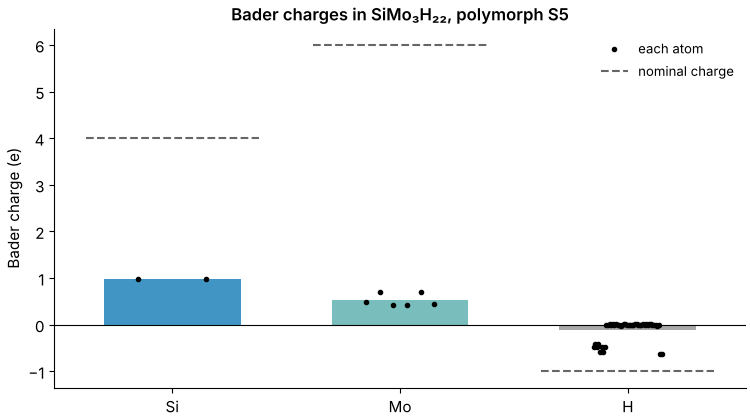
The Bader charge of each atom (dots) and each element's mean (bars), with the assumed nominal charges (dashed).

Neighbours are pairs with no third atom in the sphere that they span, and within 1.2 times either atom's nearest distance, with each distance scaled by the two covalent radii. A contact with under a fifth of the density of the densest one between the same elements is left out, as is one whose line dips twice. Along each pair's straight line the density of all electrons was interpolated, and its least value found. That lies close to the bond critical point of an unbent bond. It is low where closed shells touch, and higher where electrons are shared. Its place divides the distance into two radii.

| Pair | Distance (Å) | In the cell | Least density (e/Å³) | First radius (Å) | Second radius (Å) |
| --- | --- | --- | --- | --- | --- |
| H10–H15 | 0.743 | 1 | 1.849 | 0.37 | 0.37 |
| H12–H17 | 0.743 | 1 | 1.850 | 0.37 | 0.37 |
| H13–H16 | 0.743 | 1 | 1.850 | 0.37 | 0.37 |
| H14–H9 | 0.743 | 1 | 1.850 | 0.37 | 0.37 |
| H19–H42 | 0.743 | 1 | 1.850 | 0.37 | 0.37 |
| H21–H31 | 0.743 | 1 | 1.852 | 0.37 | 0.37 |
| H22–H28 | 0.743 | 1 | 1.849 | 0.37 | 0.37 |
| H23–H29 | 0.743 | 1 | 1.850 | 0.37 | 0.37 |
| H25–H36 | 0.743 | 1 | 1.849 | 0.37 | 0.37 |
| H33–H35 | 0.743 | 1 | 1.850 | 0.37 | 0.37 |
| H11–H18 | 0.744 | 1 | 1.849 | 0.37 | 0.37 |
| H20–H39 | 0.744 | 1 | 1.850 | 0.37 | 0.37 |
| H24–H34 | 0.744 | 1 | 1.846 | 0.37 | 0.37 |
| H26–H37 | 0.744 | 1 | 1.849 | 0.37 | 0.37 |
| H32–H40 | 0.744 | 1 | 1.846 | 0.37 | 0.37 |
| H27–H41 | 0.745 | 1 | 1.838 | 0.37 | 0.37 |
| H30–H38 | 0.745 | 1 | 1.837 | 0.37 | 0.37 |
| Si2–H43 | 1.488 | 1 | 0.847 | 0.74 | 0.74 |
| Si1–H44 | 1.489 | 1 | 0.846 | 0.74 | 0.74 |
| Si1–H7 | 1.621 | 1 | 0.616 | 0.78 | 0.84 |
| Si2–H5 | 1.621 | 1 | 0.615 | 0.78 | 0.84 |
| Si2–Mo4 | 2.491 | 2 | 0.468 | 1.20 | 1.30 |
| Si1–Mo3 | 2.492 | 2 | 0.467 | 1.20 | 1.30 |
| Mo5–H7 | 1.892 | 1 | 0.518 | 1.19 | 0.70 |
| Mo2–H5 | 1.893 | 1 | 0.517 | 1.19 | 0.70 |
| Mo3–H4 | 1.893 | 1 | 0.485 | 1.17 | 0.72 |
| Mo4–H2 | 1.893 | 1 | 0.485 | 1.17 | 0.72 |
| Mo2–H2 | 1.934 | 2 | 0.459 | 1.20 | 0.73 |
| Mo5–H4 | 1.934 | 2 | 0.460 | 1.20 | 0.73 |
| Mo3–H1 | 2.010 | 1 | 0.390 | 1.23 | 0.78 |
| Mo4–H3 | 2.010 | 1 | 0.391 | 1.23 | 0.78 |
| Mo5–H1 | 2.010 | 1 | 0.397 | 1.23 | 0.78 |
| Mo2–H3 | 2.011 | 2 | 0.397 | 1.23 | 0.78 |
| Mo5–H1 | 2.011 | 1 | 0.397 | 1.23 | 0.78 |
| Mo3–H6 | 2.026 | 2 | 0.391 | 1.26 | 0.77 |
| Mo4–H8 | 2.026 | 2 | 0.391 | 1.26 | 0.77 |
| Mo1–H8 | 2.055 | 1 | 0.377 | 1.27 | 0.78 |
| Mo1–H6 | 2.055 | 1 | 0.376 | 1.27 | 0.78 |
| Mo2–H8 | 2.059 | 1 | 0.373 | 1.26 | 0.80 |
| Mo5–H6 | 2.059 | 1 | 0.373 | 1.26 | 0.80 |
| Mo1–H1 | 2.068 | 2 | 0.369 | 1.28 | 0.79 |
| Mo1–H3 | 2.069 | 2 | 0.369 | 1.28 | 0.79 |
| Mo6–H3 | 2.072 | 1 | 0.369 | 1.28 | 0.79 |
| Mo6–H1 | 2.072 | 1 | 0.369 | 1.28 | 0.79 |
| Mo6–H8 | 2.080 | 1 | 0.365 | 1.29 | 0.79 |
| Mo6–H6 | 2.080 | 1 | 0.365 | 1.29 | 0.79 |
| Mo6–H8 | 2.081 | 1 | 0.365 | 1.29 | 0.79 |
| Mo6–H6 | 2.081 | 1 | 0.365 | 1.29 | 0.79 |
| Mo1–Mo5 | 2.833 | 1 | 0.354 | 1.39 | 1.44 |
| Mo1–Mo2 | 2.834 | 1 | 0.353 | 1.39 | 1.45 |
| Mo5–Mo6 | 2.864 | 1 | 0.334 | 1.43 | 1.43 |
| Mo2–Mo6 | 2.865 | 2 | 0.333 | 1.43 | 1.43 |
| Mo5–Mo6 | 2.865 | 1 | 0.334 | 1.43 | 1.43 |
| Mo3–Mo6 | 2.874 | 1 | 0.318 | 1.44 | 1.44 |
| Mo4–Mo6 | 2.874 | 1 | 0.318 | 1.44 | 1.44 |
| Mo1–Mo4 | 2.880 | 1 | 0.319 | 1.44 | 1.44 |
| Mo1–Mo4 | 2.881 | 1 | 0.318 | 1.44 | 1.44 |
| Mo1–Mo3 | 2.881 | 2 | 0.318 | 1.44 | 1.44 |
| Mo1–Mo6 | 2.890 | 2 | 0.307 | 1.45 | 1.45 |
| Mo6–Mo6 | 2.933 | 1 | 0.283 | 1.47 | 1.47 |

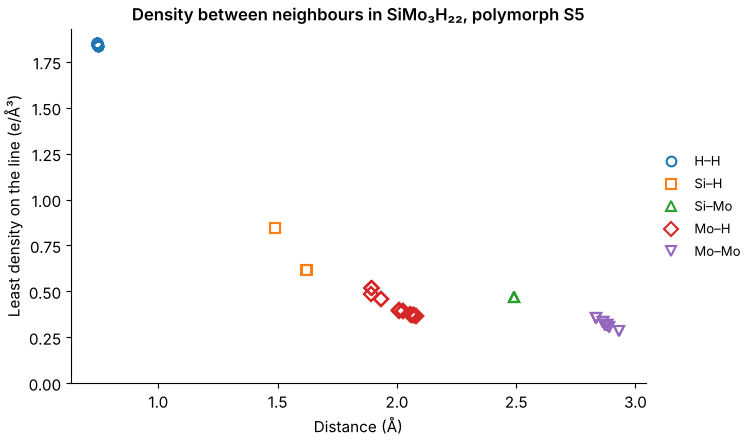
The least electron density on the straight line between each pair of neighbours, against their distance.

This is the density in e/Å³ along the densest contact of each pair of elements, against the share of the way from the first atom to the second.

| Share | H–H, 0.74 Å | Si–H, 1.49 Å | Si–Mo, 2.49 Å | Mo–H, 1.89 Å | Mo–Mo, 2.83 Å |
| --- | --- | --- | --- | --- | --- |
| 0.15 | 2.4 | 43.2 | 8.2 | 49.6 | 9.54 |
| 0.20 | 2.23 | 19.8 | 2.04 | 13.4 | 5.31 |
| 0.25 | 2.1 | 8.42 | 0.804 | 7.7 | 2.69 |
| 0.30 | 2 | 3.63 | 0.585 | 5.32 | 1.3 |
| 0.35 | 1.93 | 1.76 | 0.531 | 3.42 | 0.69 |
| 0.40 | 1.89 | 1.09 | 0.496 | 2.09 | 0.453 |
| 0.45 | 1.86 | 0.885 | 0.472 | 1.28 | 0.37 |
| 0.50 | 1.85 | 0.847 | 0.472 | 0.839 | 0.354 |
| 0.55 | 1.86 | 0.868 | 0.528 | 0.617 | 0.385 |
| 0.60 | 1.89 | 0.915 | 0.711 | 0.53 | 0.485 |
| 0.65 | 1.93 | 0.986 | 1.17 | 0.524 | 0.744 |
| 0.70 | 2 | 1.08 | 2.17 | 0.578 | 1.38 |
| 0.75 | 2.1 | 1.21 | 4.07 | 0.691 | 2.82 |
| 0.80 | 2.23 | 1.38 | 6.88 | 0.87 | 5.48 |
| 0.85 | 2.39 | 1.6 | 14 | 1.13 | 9.68 |

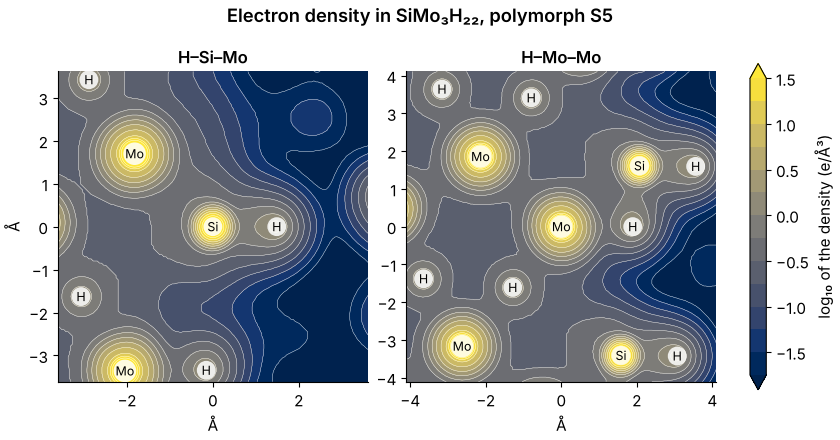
The density of all electrons in planes through H–Si–Mo and H–Mo–Mo, with contours a quarter of a decade apart. Atoms within 0.35 Å of a plane are labelled.

The electron localisation function, ELF, is near 1 where electrons pair, 0.5 in a uniform gas, and near 0 between closed shells. It was found from the smooth valence orbitals on a grid of 18×30×240 points, so it is only qualitative near a nucleus, and means nothing inside the cores. These are its values along the same lines.

| Share | H–H | Si–H | Si–Mo | Mo–H | Mo–Mo |
| --- | --- | --- | --- | --- | --- |
| 0.25 | 1.00 | 0.49 | 0.68 | 0.81 | 0.71 |
| 0.30 | 1.00 | 0.71 | 0.75 | 0.81 | 0.49 |
| 0.35 | 1.00 | 0.86 | 0.77 | 0.76 | 0.29 |
| 0.40 | 1.00 | 0.93 | 0.72 | 0.64 | 0.25 |
| 0.45 | 1.00 | 0.97 | 0.58 | 0.46 | 0.30 |
| 0.50 | 1.00 | 0.98 | 0.40 | 0.31 | 0.36 |
| 0.55 | 1.00 | 0.99 | 0.27 | 0.23 | 0.34 |
| 0.60 | 1.00 | 0.99 | 0.26 | 0.28 | 0.31 |
| 0.65 | 1.00 | 0.99 | 0.41 | 0.44 | 0.37 |
| 0.70 | 1.00 | 1.00 | 0.62 | 0.69 | 0.56 |
| 0.75 | 1.00 | 1.00 | 0.76 | 0.89 | 0.75 |

| Pair | Mean ELF where the density is least |
| --- | --- |
| H–H | 1.00 |
| Si–H | 0.93 |
| Si–Mo | 0.47 |
| Mo–H | 0.24 |
| Mo–Mo | 0.33 |

Only the outer shell of Si counts in this ELF, which raises it beside that element even where a bond is ionic. A high value there doesn't show covalent bonding.

Its maxima above 0.6 that lie over 0.45 Å from every nucleus mark bonding pairs, lone pairs, or the closed outer shell of an anion or a cation. One this close to a heavy atom can lie inside its core. In a void with almost no density the function is unreliable. Those over 0.5 Å beyond the nearest atom's covalent radius aren't listed. This is the highest beside each site.

| Nearest site | ELF | Fractional position | Distance (Å) | Next nearest | Its distance (Å) |
| --- | --- | --- | --- | --- | --- |
| H10 | 1.00 | 0.556 0.967 0.417 | 0.46 | H15 | 0.66 |
| H24 | 1.00 | 0.611 0.000 0.262 | 0.45 | H34 | 0.83 |
| H22 | 1.00 | 0.611 0.000 0.329 | 0.45 | H28 | 0.68 |
| H28 | 1.00 | 0.611 0.000 0.338 | 0.59 | H22 | 0.59 |
| H34 | 1.00 | 0.556 0.933 0.242 | 0.59 | H24 | 0.64 |
| H15 | 1.00 | 0.556 0.933 0.421 | 0.49 | H10 | 0.54 |
| H13 | 1.00 | 0.556 0.933 0.496 | 0.55 | H16 | 0.65 |
| H16 | 1.00 | 0.556 0.933 0.500 | 0.58 | H13 | 0.63 |
| H20 | 1.00 | 0.611 0.800 0.571 | 0.45 | H39 | 0.62 |
| H39 | 1.00 | 0.556 0.900 0.571 | 0.57 | H20 | 0.71 |
| H26 | 1.00 | 0.444 0.367 0.708 | 0.48 | H37 | 0.68 |
| H37 | 1.00 | 0.444 0.400 0.688 | 0.60 | H26 | 0.64 |
| H33 | 1.00 | 0.444 0.500 0.792 | 0.64 | H35 | 0.92 |
| H35 | 1.00 | 0.444 0.567 0.788 | 0.65 | H33 | 0.66 |

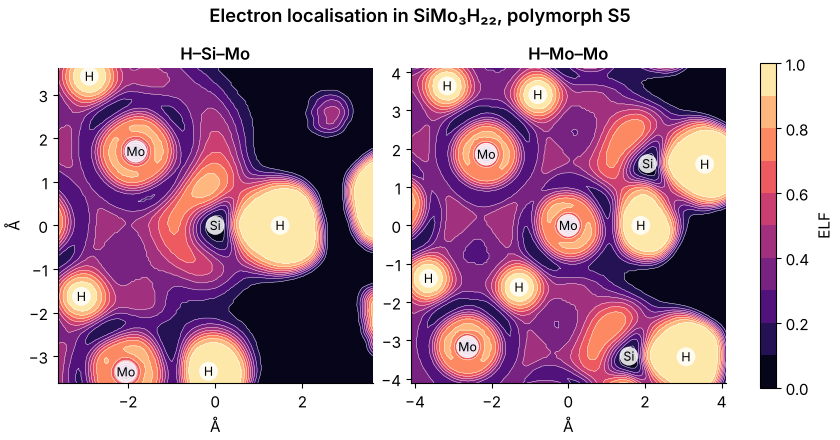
The electron localisation function of the valence electrons in planes through H–Si–Mo and H–Mo–Mo. Atoms within 0.35 Å of a plane are labelled, and values inside their cores mean nothing. Any specks or ragged edges where the density is low are numerical noise.

VASP averages an electron's electrostatic energy in the smooth density over a small sphere round each nucleus. Between atoms of one element, a lower energy tends to bind the core electrons more tightly. It isn't a core level, which also feels exchange and correlation, and the true shape of the atom's own shells inside its sphere. So calculated core levels can split by more or less. These are VASP's values in eV, with the atoms in order of atomic number.

```
 average (electrostatic) potential at core
       1 -37.7322       2 -36.9180       3 -37.7317       4 -36.9211       5 -36.6904
       6 -37.5907       7 -36.6951       8 -37.5908       9 -36.4485      10 -36.5591
      11 -36.5463      12 -36.4911      13 -36.5011      14 -36.4545      15 -36.5563
      16 -36.5036      17 -36.4929      18 -36.5436      19 -36.5601      20 -36.5066
      21 -36.5560      22 -36.5552      23 -36.4627      24 -36.5035      25 -36.4890
      26 -36.5665      27 -36.5594      28 -36.5536      29 -36.4645      30 -36.5251
      31 -36.5506      32 -36.4612      33 -36.5200      34 -36.5041      35 -36.5241
      36 -36.4905      37 -36.5648      38 -36.5380      39 -36.5102      40 -36.4568
      41 -36.5676      42 -36.5590      43 -36.1126      44 -36.1047      45 -92.0572
      46 -92.0570      47-112.6624      48-113.1098      49-112.7349      50-112.7325
      51-113.1096      52-112.5770
```

| Site | Energy at the core (eV) | Below the element's mean (eV) | Madelung potential of the Bader charges (V) | Of the nominal charges (V) |
| --- | --- | --- | --- | --- |
| Si1 | -92.057 | 0.00 | -3.94 | +803.05 |
| Si2 | -92.057 | 0.00 | -3.96 | +843.27 |
| Mo1 | -112.662 | -0.16 | +8.04 | +1251.65 |
| Mo2 | -113.110 | +0.29 | +3.54 | +1116.53 |
| Mo3 | -112.735 | -0.09 | +8.12 | +1099.86 |
| Mo4 | -112.733 | -0.09 | +8.10 | +1122.13 |
| Mo5 | -113.110 | +0.29 | +3.54 | +1094.53 |
| Mo6 | -112.577 | -0.24 | +8.11 | +1250.12 |
| H1 | -37.732 | +1.10 | +19.99 | +1292.96 |
| H2 | -36.918 | +0.29 | +13.24 | +1066.49 |
| H3 | -37.732 | +1.10 | +19.99 | +1304.50 |
| H4 | -36.921 | +0.29 | +13.26 | +1035.76 |
| H5 | -36.690 | +0.06 | +11.88 | +894.03 |
| H6 | -37.591 | +0.96 | +19.08 | +1292.27 |
| H7 | -36.695 | +0.06 | +11.93 | +854.32 |
| H8 | -37.591 | +0.96 | +19.07 | +1303.65 |
| H9 | -36.449 | -0.18 | -3.83 | -668.80 |
| H10 | -36.559 | -0.07 | -3.69 | -814.89 |
| H11 | -36.546 | -0.08 | -4.34 | -905.51 |
| H12 | -36.491 | -0.14 | -3.91 | -901.93 |
| H13 | -36.501 | -0.13 | -4.14 | -919.60 |
| H14 | -36.455 | -0.18 | -4.01 | -624.78 |
| H15 | -36.556 | -0.07 | -4.25 | -836.70 |
| H16 | -36.504 | -0.13 | -3.78 | -922.29 |
| H17 | -36.493 | -0.14 | -3.99 | -886.16 |
| H18 | -36.544 | -0.09 | -3.58 | -913.15 |
| H19 | -36.560 | -0.07 | -3.97 | -738.77 |
| H20 | -36.507 | -0.12 | -4.06 | -851.47 |
| H21 | -36.556 | -0.07 | -4.06 | -276.31 |
| H22 | -36.555 | -0.08 | -3.95 | -550.28 |
| H23 | -36.463 | -0.17 | -3.98 | -751.79 |
| H24 | -36.504 | -0.13 | -3.77 | -179.03 |
| H25 | -36.489 | -0.14 | -3.97 | -424.66 |
| H26 | -36.566 | -0.06 | -3.75 | -460.54 |
| H27 | -36.559 | -0.07 | -3.25 | +396.18 |
| H28 | -36.554 | -0.08 | -4.13 | -594.16 |
| H29 | -36.465 | -0.17 | -3.86 | -790.83 |
| H30 | -36.525 | -0.11 | -2.82 | +334.75 |
| H31 | -36.551 | -0.08 | -3.80 | -310.76 |
| H32 | -36.461 | -0.17 | -4.40 | +100.61 |
| H33 | -36.520 | -0.11 | -4.01 | +125.18 |
| H34 | -36.504 | -0.13 | -4.22 | -109.08 |
| H35 | -36.524 | -0.11 | -4.15 | +70.36 |
| H36 | -36.490 | -0.14 | -4.15 | -370.57 |
| H37 | -36.565 | -0.07 | -4.10 | -491.69 |
| H38 | -36.538 | -0.09 | -2.39 | +418.36 |
| H39 | -36.510 | -0.12 | -3.81 | -869.68 |
| H40 | -36.457 | -0.17 | -3.93 | +15.90 |
| H41 | -36.568 | -0.06 | -2.20 | +449.38 |
| H42 | -36.559 | -0.07 | -4.05 | -710.78 |
| H43 | -36.113 | -0.52 | +7.50 | +603.45 |
| H44 | -36.105 | -0.53 | +7.51 | +549.45 |

The Madelung potentials are Ewald sums over point charges at the other nuclei. A higher one binds electrons more tightly, but it leaves out the atom's own charge and the shapes of its neighbours, so it need not follow small shifts. Their energy, E = ½ Σ qV, is -0.58 eV per atom with the Bader charges and 509.24 with the nominal ones.

## Powder patterns and thermal motion of polymorph S5

DFT here is VASP in r²SCAN+rVV10.

The phonons here are calculated in the learned interatomic potential that was used for the structure search.

A powder pattern is how a laboratory would recognise the phase. The lines' places follow from the cell by Bragg's law, λ = 2d sin θ, and their strengths from the structure factor F = Σ f·exp(−2π² g·U·g)·exp(2πi g·r), summed over the atoms. Here g is the reciprocal vector of length 1/d, r an atom's place, U its tensor of mean square displacements, and f its scattering strength. For X-rays f starts at the atomic number and falls with sin θ/λ, and for neutrons it's a fixed length, which doesn't grow with the atomic number. Both come from standard tables for neutral, natural atoms. The wavelength is set to λ = 1.5406 Å (copper Kα₁) throughout.

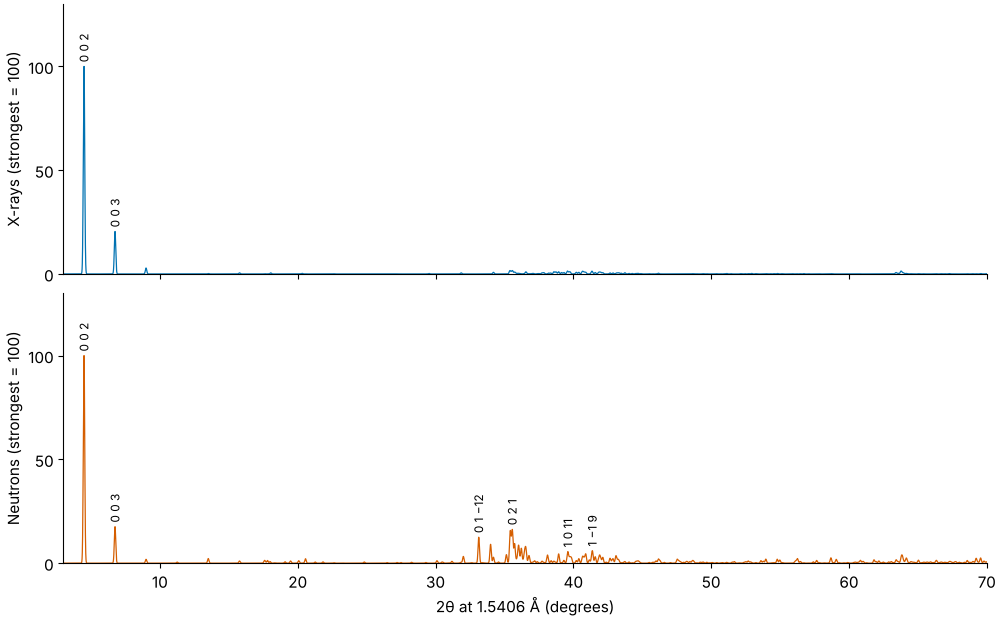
The calculated powder pattern of S5, for X-rays (top) and neutrons (bottom). Lines are given a full width of 0.12°, and some strong peaks are labelled, in the conventional cell of S5, by the reflection that adds the most at their top.

### Polymorph S5

DFT's static cell, in P1, has a = 2.933, b = 5.045 and c = 39.322 Å, with α = 87.9°, β = 89.6° and γ = 90.0°. No thermal expansion could be calculated for it, so that cell is used, and a warm sample's lines would shift.

Its harmonic phonons in the learned potential aren't all real as interpolated, so no thermal factors are applied, and the lines at high angles are too strong.

#### The strongest X-ray line, worked through

For 0 0 2, d = 19.6475 Å, so 2θ = 4.49° and sin θ/λ = 0.0254 per Å. Each element's sum is over its atoms in the calculated cell of 52, and holds their phases.

| Element | f (electrons) | Sum, real part | Imaginary part |
| --- | --- | --- | --- |
| H | 0.99 | −1.887 | 0.474 |
| Si | 13.84 | 0.440 | 0.057 |
| Mo | 41.71 | 4.911 | 0.631 |

Adding f times each sum gives |F| = 210.8 electrons. The line's strength is |F|² times the number of equivalent reflections, 2, times the Lorentz and polarisation factor (1 + cos²2θ)/(sin²θ·cos θ) = 1298.2. Neutrons have the same form without the factor 1 + cos²2θ.

#### Lines

From 2θ = 3.1° to 70°, 88 distinct reflections reach 1% of the strongest for X-rays or for neutrons. Reflections that overlap are listed apart.

| h k l | d (Å) | 2θ (°) | Equivalents | X-ray F (electrons) | X-ray strength (strongest = 100) | Neutron F (fm) | Neutron strength (strongest = 100) |
| --- | --- | --- | --- | --- | --- | --- | --- |
| 0 0 2 | 19.6475 | 4.49 | 2 | 210.8 | 100.0 | 41.9 | 100.0 |
| 0 0 3 | 13.0984 | 6.74 | 2 | 143.3 | 20.5 | 26.4 | 17.6 |
| 0 0 4 | 9.8238 | 8.99 | 2 | 71.6 | 2.9 | 11.4 | 1.8 |
| 0 0 6 | 6.5492 | 13.51 | 2 | 30.5 | 0.2 | 18.7 | 2.2 |
| 0 0 7 | 5.6136 | 15.77 | 2 | 54.4 | 0.5 | 14.9 | 1.0 |
| 0 1 0 | 5.0413 | 17.58 | 2 | 23.7 | 0.1 | 16.3 | 1.0 |
| 0 1 −1 | 4.9774 | 17.81 | 2 | 14.5 | 0.0 | 18.6 | 1.3 |
| 0 1 4 | 4.5532 | 19.48 | 2 | 17.1 | 0.0 | 18.5 | 1.1 |
| 0 1 −4 | 4.4201 | 20.07 | 2 | 21.0 | 0.0 | 20.1 | 1.2 |
| 0 1 5 | 4.3155 | 20.56 | 2 | 20.6 | 0.0 | 27.6 | 2.1 |
| 0 1 11 | 2.9662 | 30.10 | 2 | 7.7 | 0.0 | 29.7 | 1.2 |
| 0 1 12 | 2.7931 | 32.02 | 2 | 8.2 | 0.0 | 52.1 | 3.2 |
| 0 1 −12 | 2.7014 | 33.14 | 2 | 25.0 | 0.0 | 105.5 | 12.5 |
| 0 1 13 | 2.6352 | 33.99 | 2 | 26.7 | 0.0 | 92.2 | 9.1 |
| 0 0 15 | 2.6197 | 34.20 | 2 | 148.6 | 0.8 | 52.0 | 2.9 |
| 0 1 −13 | 2.5516 | 35.14 | 2 | 9.4 | 0.0 | 63.9 | 4.1 |
| 1 1 1 | 2.5334 | 35.40 | 2 | 105.8 | 0.4 | 67.2 | 4.5 |
| −1 1 1 | 2.5318 | 35.43 | 2 | 98.8 | 0.3 | 99.2 | 9.7 |
| 1 1 −1 | 2.5257 | 35.51 | 2 | 95.9 | 0.3 | 64.9 | 4.1 |
| 1 1 2 | 2.5216 | 35.57 | 2 | 93.9 | 0.3 | 56.2 | 3.1 |
| 0 2 1 | 2.5214 | 35.58 | 2 | 123.5 | 0.5 | 80.9 | 6.4 |
| 0 2 0 | 2.5206 | 35.59 | 2 | 116.7 | 0.4 | 64.5 | 4.1 |
| 0 2 2 | 2.5117 | 35.72 | 2 | 97.1 | 0.3 | 60.8 | 3.6 |
| 1 −1 2 | 2.5100 | 35.74 | 2 | 75.5 | 0.2 | 73.1 | 5.2 |
| 1 1 3 | 2.4998 | 35.90 | 2 | 72.7 | 0.2 | 38.7 | 1.4 |
| −1 1 3 | 2.4947 | 35.97 | 2 | 64.7 | 0.1 | 33.8 | 1.1 |
| 0 2 3 | 2.4922 | 36.01 | 2 | 67.2 | 0.1 | 58.8 | 3.3 |
| 0 1 14 | 2.4913 | 36.02 | 2 | 11.6 | 0.0 | 47.7 | 2.2 |
| 0 2 −2 | 2.4887 | 36.06 | 2 | 60.6 | 0.1 | 59.7 | 3.4 |
| 1 1 −3 | 2.4776 | 36.23 | 2 | 41.8 | 0.1 | 85.6 | 7.0 |
| 1 1 4 | 2.4687 | 36.36 | 2 | 43.0 | 0.1 | 33.9 | 1.1 |
| −1 1 4 | 2.4622 | 36.46 | 2 | 38.2 | 0.0 | 63.4 | 3.8 |
| 0 2 −3 | 2.4586 | 36.52 | 2 | 36.8 | 0.0 | 39.5 | 1.5 |
| 0 0 16 | 2.4559 | 36.56 | 2 | 179.3 | 1.0 | 78.4 | 5.7 |
| 1 0 9 | 2.4415 | 36.78 | 2 | 27.4 | 0.0 | 56.4 | 2.9 |
| 0 1 −14 | 2.4151 | 37.20 | 2 | 13.5 | 0.0 | 34.0 | 1.0 |
| 0 1 15 | 2.3601 | 38.10 | 2 | 9.3 | 0.0 | 49.5 | 2.1 |
| 1 0 10 | 2.3573 | 38.15 | 2 | 14.4 | 0.0 | 50.0 | 2.2 |
| 1 0 −10 | 2.3431 | 38.39 | 2 | 18.5 | 0.0 | 37.0 | 1.2 |
| 0 0 17 | 2.3115 | 38.93 | 2 | 198.1 | 1.0 | 73.2 | 4.5 |
| 1 1 −7 | 2.2898 | 39.32 | 2 | 163.3 | 0.7 | 38.1 | 1.2 |
| 0 2 8 | 2.2766 | 39.55 | 2 | 165.3 | 0.7 | 38.1 | 1.2 |
| 1 1 8 | 2.2747 | 39.59 | 2 | 169.8 | 0.7 | 39.8 | 1.3 |
| 1 0 11 | 2.2737 | 39.61 | 2 | 5.4 | 0.0 | 64.1 | 3.3 |
| 0 2 −7 | 2.2687 | 39.70 | 2 | 167.4 | 0.7 | 45.6 | 1.7 |
| −1 1 8 | 2.2646 | 39.77 | 2 | 171.7 | 0.7 | 51.4 | 2.1 |
| 1 0 −11 | 2.2596 | 39.86 | 2 | 4.5 | 0.0 | 53.1 | 2.2 |
| 1 −1 8 | 2.2409 | 40.21 | 2 | 179.7 | 0.8 | 38.9 | 1.2 |
| 1 1 −8 | 2.2310 | 40.40 | 2 | 179.3 | 0.8 | 52.7 | 2.2 |
| 0 2 9 | 2.2183 | 40.64 | 2 | 177.7 | 0.8 | 44.0 | 1.5 |
| 1 1 9 | 2.2152 | 40.70 | 2 | 180.1 | 0.8 | 54.9 | 2.3 |
| 0 2 −8 | 2.2100 | 40.80 | 2 | 176.8 | 0.7 | 52.7 | 2.1 |
| −1 1 9 | 2.2046 | 40.90 | 2 | 177.3 | 0.7 | 74.4 | 4.2 |
| 1 0 12 | 2.1914 | 41.16 | 2 | 4.8 | 0.0 | 45.6 | 1.6 |
| 0 0 18 | 2.1831 | 41.32 | 2 | 196.8 | 0.9 | 51.1 | 2.0 |
| 1 −1 9 | 2.1800 | 41.38 | 2 | 173.9 | 0.7 | 77.1 | 4.4 |
| 1 1 −9 | 2.1698 | 41.59 | 2 | 173.1 | 0.7 | 64.5 | 3.1 |
| 0 2 10 | 2.1578 | 41.83 | 2 | 169.7 | 0.7 | 50.9 | 1.9 |
| 1 1 10 | 2.1536 | 41.92 | 2 | 168.0 | 0.6 | 65.8 | 3.2 |
| 0 2 −9 | 2.1492 | 42.00 | 2 | 168.0 | 0.6 | 43.7 | 1.4 |
| −1 1 10 | 2.1428 | 42.14 | 2 | 164.5 | 0.6 | 61.8 | 2.8 |
| 1 −1 10 | 2.1177 | 42.66 | 2 | 153.0 | 0.5 | 57.3 | 2.3 |
| 1 1 −10 | 2.1073 | 42.88 | 2 | 147.7 | 0.5 | 52.7 | 1.9 |
| 1 0 −13 | 2.0982 | 43.08 | 2 | 20.5 | 0.0 | 60.0 | 2.5 |
| 0 2 11 | 2.0959 | 43.13 | 2 | 143.8 | 0.4 | 46.0 | 1.5 |
| 1 1 11 | 2.0909 | 43.24 | 2 | 138.3 | 0.4 | 45.7 | 1.4 |
| 0 2 13 | 1.9716 | 46.00 | 2 | 64.2 | 0.1 | 41.3 | 1.1 |
| 0 0 20 | 1.9648 | 46.17 | 2 | 122.8 | 0.3 | 43.9 | 1.2 |
| 1 0 15 | 1.9598 | 46.29 | 2 | 12.3 | 0.0 | 41.6 | 1.1 |
| 1 2 11 | 1.7081 | 53.61 | 2 | 12.1 | 0.0 | 49.6 | 1.2 |
| 1 2 −10 | 1.6978 | 53.96 | 2 | 9.1 | 0.0 | 62.1 | 1.8 |
| 1 2 12 | 1.6742 | 54.79 | 2 | 5.5 | 0.0 | 61.3 | 1.7 |
| 1 −2 11 | 1.6692 | 54.97 | 2 | 8.2 | 0.0 | 47.6 | 1.0 |
| 1 −2 12 | 1.6342 | 56.25 | 2 | 11.7 | 0.0 | 57.2 | 1.5 |
| −1 2 14 | 1.5976 | 57.65 | 2 | 19.5 | 0.0 | 54.7 | 1.3 |
| 0 0 25 | 1.5718 | 58.69 | 2 | 57.0 | 0.0 | 74.8 | 2.3 |
| 1 −2 14 | 1.5629 | 59.06 | 2 | 15.4 | 0.0 | 51.9 | 1.1 |
| 1 2 −15 | 1.5213 | 60.84 | 2 | 7.9 | 0.0 | 52.9 | 1.1 |
| 0 3 −11 | 1.4996 | 61.82 | 2 | 10.9 | 0.0 | 64.5 | 1.6 |
| 0 3 13 | 1.4920 | 62.17 | 2 | 9.4 | 0.0 | 51.1 | 1.0 |
| 1 3 2 | 1.4577 | 63.80 | 2 | 161.3 | 0.2 | 53.5 | 1.1 |
| −1 3 2 | 1.4571 | 63.83 | 2 | 158.7 | 0.2 | 60.9 | 1.4 |
| 2 0 −3 | 1.4561 | 63.88 | 2 | 83.9 | 0.1 | 66.0 | 1.6 |
| 1 3 −2 | 1.4503 | 64.17 | 2 | 94.5 | 0.1 | 60.7 | 1.3 |
| 1 −1 24 | 1.3673 | 68.58 | 2 | 113.4 | 0.1 | 61.3 | 1.3 |
| 0 2 25 | 1.3562 | 69.22 | 2 | 122.4 | 0.1 | 80.7 | 2.1 |
| 0 2 −24 | 1.3507 | 69.54 | 2 | 127.2 | 0.1 | 65.1 | 1.4 |
| 1 1 25 | 1.3503 | 69.57 | 2 | 121.0 | 0.1 | 58.2 | 1.1 |

### Limits

Texture, absorption, anomalous scattering and diffuse scattering are left out. The peaks' angles have no error bar, since the learned potential's relaxed structure is too far from DFT's for their lines to be compared. No thermal factors or expansion could be calculated for S5, since too many of its interpolated phonons in the learned potential are imaginary. Ordinary hydrogen gives neutrons a large incoherent background, and the deuteride's strengths would differ.

## Optical properties of SiMo3H22 in polymorph S5

It is one ordered structure, in space group P1.

#### Set-up

The cell has 52 atoms, and these vectors in Å, which fix the axes x, y and z and all fractional coordinates: a₁ = (2.9326, -0.0004, 0.0000); a₂ = (0.0015, 5.0446, -0.0010); a₃ = (0.2480, 1.4436, 39.2948). The ground state is that of r²SCAN+rVV10 in VASP, at 600 eV on an 11×7×1 mesh, with 136 valence electrons.

```
       N       E                     dE             d eps       ncg     rms          rms(c)
DAV:   1    -0.337268547453E+03   -0.33727E+03   -0.29192E+01 14896   0.337E+01    0.168E+01
DAV:   2    -0.345558925549E+03   -0.82904E+01   -0.10773E+02 15640   0.400E+01    0.245E+01
DAV:   3    -0.325658797800E+03    0.19900E+02   -0.49764E+01 14944   0.273E+01    0.477E+00
DAV:   4    -0.327003707244E+03   -0.13449E+01   -0.52670E+00 13224   0.741E+00    0.281E+00
DAV:   5    -0.327027601699E+03   -0.23894E-01   -0.63737E-01 14176   0.348E+00    0.223E+00
DAV:   6    -0.326977033027E+03    0.50569E-01   -0.24702E-01 14312   0.228E+00    0.154E+00
DAV:   7    -0.326972694177E+03    0.43388E-02   -0.23594E-01 15424   0.252E+00    0.117E+00
DAV:   8    -0.326950530462E+03    0.22164E-01   -0.17769E-01 13496   0.185E+00    0.492E-01
DAV:   9    -0.326951562079E+03   -0.10316E-02   -0.34447E-02 14696   0.105E+00    0.417E-01
DAV:  10    -0.326948948269E+03    0.26138E-02   -0.79375E-03 14512   0.570E-01    0.254E-01
DAV:  11    -0.326947602040E+03    0.13462E-02   -0.15259E-03 14072   0.221E-01    0.158E-01
DAV:  12    -0.326945839968E+03    0.17621E-02   -0.16518E-03 13592   0.219E-01    0.721E-02
DAV:  13    -0.326944997749E+03    0.84222E-03   -0.35257E-04 13032   0.119E-01    0.638E-02
DAV:  14    -0.326944283325E+03    0.71442E-03   -0.21015E-04 10760   0.117E-01    0.599E-02
DAV:  15    -0.326943552674E+03    0.73065E-03   -0.28309E-04 11176   0.141E-01    0.536E-02
DAV:  16    -0.326942051966E+03    0.15007E-02   -0.83385E-04 11264   0.212E-01    0.378E-02
DAV:  17    -0.326941426038E+03    0.62593E-03   -0.97024E-04 11224   0.143E-01    0.258E-02
DAV:  18    -0.326940948723E+03    0.47731E-03   -0.48071E-04 10208   0.117E-01    0.209E-02
DAV:  19    -0.326940570512E+03    0.37821E-03   -0.41146E-04  9560   0.891E-02    0.197E-02
DAV:  20    -0.326940278045E+03    0.29247E-03   -0.22152E-04  9288   0.693E-02    0.158E-02
DAV:  21    -0.326939858663E+03    0.41938E-03   -0.15610E-04 10592   0.877E-02    0.208E-02
DAV:  22    -0.326939776179E+03    0.82484E-04   -0.26464E-04  8952   0.445E-02    0.186E-02
DAV:  23    -0.326939560179E+03    0.21600E-03   -0.51586E-05  8896   0.581E-02    0.132E-02
DAV:  24    -0.326939255002E+03    0.30518E-03   -0.81163E-05  9816   0.116E-01    0.162E-02
DAV:  25    -0.326939269891E+03   -0.14888E-04   -0.29253E-04  8808   0.322E-02    0.125E-02
DAV:  26    -0.326939237587E+03    0.32304E-04   -0.42167E-06  7240   0.190E-02    0.880E-03
DAV:  27    -0.326939123308E+03    0.11428E-03   -0.44632E-05  8768   0.813E-02    0.115E-02
DAV:  28    -0.326939114831E+03    0.84766E-05   -0.97503E-05  9032   0.253E-02
   1 F= -.32693911E+03 E0= -.32692407E+03  d E =-.300992E-01
```

Its density was then held while many empty bands were found on other meshes. ε₂ is the sum of the squared dipoles of all the vertical transitions at each energy, broadened by Gaussians of 0.2 eV, and ε₁ follows from it by the Kramers–Kronig relation. This treats electrons and holes as independent, so it has no excitons, no local fields and no transitions that need a phonon. These are the optical run's main settings.

```
ENCUT = 600
NBANDS = 239
ISMEAR = 0
SIGMA = 0.2
METAGGA = R2SCAN
LUSE_VDW = True
BPARAM = 11.95
CPARAM = 0.0093
ICHARG = 11
LOPTICS = True
OMEGAMAX = 120
NEDOS = 12001
CSHIFT = 0.01
```

#### Convergence

Bands cross the Fermi level, so there is no gap, and the free electrons screen light with a plasma energy ωp, which their velocities at the Fermi level set. The run has no spin. Magnetic order or a larger cell, which it doesn't allow, could open a gap. A run is complete up to its top band's lowest level, measured from the Fermi level, and VASP rounds the number of bands up to suit its processors.

On the 11×7×2 mesh VASP gives this tensor of ωp², in eV²:

```
 plasma frequency squared (from intraband transitions)
       2.867       0.001       0.000
       0.001       2.508      -0.000
       0.000      -0.000       0.000
```

On the 12×7×2 mesh VASP gives this tensor of ωp², in eV²:

```
 plasma frequency squared (from intraband transitions)
       3.447       0.002       0.000
       0.002       2.403      -0.000
       0.000      -0.000       0.000
```

On the 13×8×2 mesh VASP gives this tensor of ωp², in eV²:

```
 plasma frequency squared (from intraband transitions)
       3.398      -0.002       0.000
      -0.002       1.940      -0.000
       0.000      -0.000       0.000
```

| Mesh | Distinct points | Bands | Complete to (eV) | ωp² along x (eV²) | Along y | Along z |
| --- | --- | --- | --- | --- | --- | --- |
| 11×7×2 | 78 | 240 | 23.13 | 2.87 | 2.51 | 0.00 |
| 12×7×2 | 86 | 240 | 23.15 | 3.45 | 2.40 | 0.00 |
| 13×8×2 | 106 | 240 | 23.1 | 3.40 | 1.94 | 0.00 |

A metal's sums are rough, so the meshes are averaged. The free electrons add −ωp² / (ω (ω + iγ)) to the tensor, with an assumed damping γ of 0.1 eV. VASP's mean ωp² is 1.840 eV², whose root is 1.36 eV. That is rough, and its filling is smeared by 0.2 eV. The calculation of the carriers, which interpolates the bands to a far denser mesh, gave principal plasma energies of under 0.01, 1.304 and 1.563 eV. Those are used from here on, along their own axes: under 0.01 eV along (0.00, 0.00, 1.00), 1.304 eV along (0.00, 1.00, 0.00) and 1.563 eV along (1.00, 0.00, 0.00).

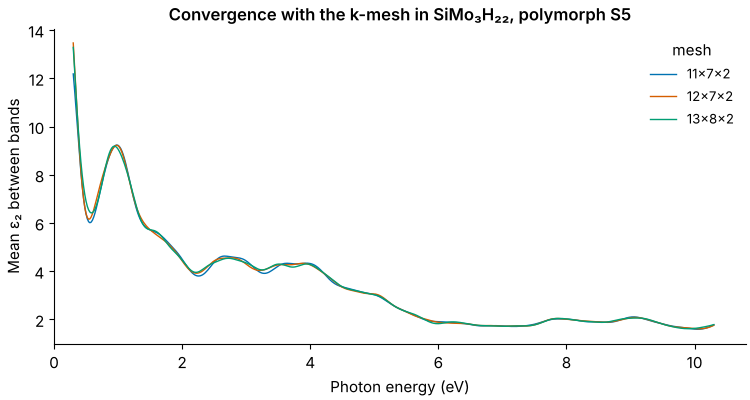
The mean ε₂ of transitions between bands on each k-mesh, as calculated, with no shift and no further smoothing.

#### The spectrum

 These are rows of VASP's imaginary part, every 0.1 eV and then every 0.5, on the 13×8×2 mesh, which has only the transitions between bands.

```
  frequency dependent IMAGINARY DIELECTRIC FUNCTION (independent particle, no local field effects) density-density
     E(ev)      X         Y         Z
    0.100000   20.560668   16.363913    0.152623
    0.200000   27.045027   21.708630    0.338105
    0.300000   21.893482   17.300310    0.652317
    0.400000   14.969823   11.109662    1.307806
    0.500000   10.663768    7.522826    2.499368
    0.600000    8.570171    6.584571    4.118593
    0.700000    7.925003    7.571679    5.734808
    0.800000    8.334483    9.589725    6.898050
    0.900000    8.960863   10.978848    7.381595
    1.000000    9.081919   10.754344    7.344937
    1.100000    8.677378    9.546888    7.095990
    1.200000    7.768789    8.207451    6.640978
    1.300000    6.545181    7.022220    6.076186
    1.400000    5.587551    6.190582    5.914823
    1.500000    5.088137    5.698891    6.370870
    1.600000    4.796510    5.263219    6.861610
    1.700000    4.530104    4.918621    6.683264
    1.800000    4.251386    4.941119    5.907199
    1.900000    3.940651    5.180381    5.128865
    2.000000    3.648165    5.173016    4.555699
    2.100000    3.589170    4.895857    3.915549
    2.200000    3.920982    4.746620    3.195772
    2.300000    4.484849    4.891077    2.735515
    2.400000    4.903755    5.106357    2.662217
    2.500000    4.974757    5.205889    2.888277
    2.600000    4.866194    5.231190    3.292720
    2.700000    4.762791    5.134973    3.706811
    2.800000    4.640078    4.769754    4.110623
    2.900000    4.524960    4.254812    4.511958
    3.000000    4.485605    3.929032    4.621748
    3.100000    4.433920    3.928503    4.271979
    3.200000    4.375655    4.097853    3.754933
    3.300000    4.529100    4.301471    3.393690
    3.400000    4.869244    4.520860    3.225041
    3.500000    5.043247    4.699797    3.141752
    3.600000    4.902752    4.771251    3.076875
    3.700000    4.679264    4.780973    3.065823
    3.800000    4.621097    4.773302    3.214240
    3.900000    4.693560    4.632585    3.535758
    4.000000    4.693955    4.295450    3.841962
    4.100000    4.522455    3.955626    3.938196
    4.200000    4.226171    3.780236    3.839400
    4.300000    3.921068    3.658438    3.655134
    4.400000    3.698050    3.439685    3.461670
    4.500000    3.558286    3.157599    3.356259
    4.600000    3.442425    2.903681    3.422597
    4.700000    3.285590    2.711440    3.604985
    4.800000    3.056727    2.570017    3.790957
    4.900000    2.807017    2.452257    3.971217
    5.000000    2.614544    2.356933    4.110589
    5.100000    2.470339    2.290836    4.044166
    5.200000    2.354236    2.231223    3.712163
    5.300000    2.314725    2.165422    3.249223
    5.400000    2.366127    2.104959    2.808018
    5.500000    2.419271    2.044934    2.507629
    5.600000    2.363775    1.957503    2.387583
    5.700000    2.200761    1.827487    2.332130
    5.800000    2.039056    1.680776    2.206661
    5.900000    1.977645    1.569417    2.029106
    6.000000    2.041318    1.526356    1.906017
    6.100000    2.177605    1.540672    1.865309
    6.200000    2.275560    1.575891    1.842681
    6.300000    2.257642    1.597166    1.810237
    6.400000    2.157914    1.580836    1.803552
    6.500000    2.047083    1.529357    1.825611
    6.600000    1.962703    1.475801    1.847083
    6.700000    1.920113    1.451013    1.861124
    6.800000    1.907063    1.456448    1.851504
    6.900000    1.899687    1.467016    1.812434
    7.000000    1.877918    1.458982    1.810347
    7.100000    1.825791    1.433793    1.902473
    7.200000    1.748557    1.400841    2.040453
    7.300000    1.662574    1.373222    2.155709
    7.400000    1.574905    1.388880    2.247164
    7.500000    1.497500    1.483041    2.341838
    7.600000    1.456586    1.636039    2.474420
    7.700000    1.467673    1.776269    2.631246
    7.800000    1.515350    1.847684    2.720892
    7.900000    1.561095    1.861585    2.704387
    8.000000    1.568158    1.850106    2.648615
    8.100000    1.535138    1.818520    2.604417
    8.200000    1.491136    1.778087    2.569318
    8.300000    1.461244    1.758751    2.539598
    8.400000    1.448966    1.774883    2.483987
    8.500000    1.443636    1.822909    2.383416
    8.600000    1.449790    1.905395    2.294899
    8.700000    1.487596    2.015623    2.268890
    8.800000    1.553829    2.117653    2.282238
    8.900000    1.625133    2.175424    2.289389
    9.000000    1.698396    2.183915    2.274374
    9.100000    1.773451    2.162405    2.242769
    9.200000    1.808304    2.127106    2.194156
    9.300000    1.752509    2.073648    2.126419
    9.400000    1.624937    1.996634    2.057104
    9.500000    1.499858    1.907923    2.007136
    9.600000    1.419560    1.819316    1.964614
    9.700000    1.377868    1.740362    1.906442
    9.800000    1.362877    1.692595    1.839116
    9.900000    1.376513    1.685651    1.783358
   10.000000    1.430056    1.706624    1.747162
   10.100000    1.520403    1.740173    1.736710
   10.200000    1.616140    1.773094    1.765126
   10.300000    1.695698    1.813553    1.846831
   10.500000    1.885497    2.046564    2.240326
   11.000000    2.660391    3.566594    3.041533
   11.500000    3.334462    3.992730    3.196474
   12.000000    2.835368    2.464978    2.438210
   12.500000    2.078973    1.831800    1.757863
   13.000000    1.345852    1.279520    1.208401
   13.500000    1.072982    1.245215    1.114704
   14.000000    1.026739    1.131478    1.121176
   14.500000    1.057165    1.074903    1.043822
   15.000000    0.932730    0.893651    0.893974
   15.500000    0.935096    0.853579    0.804291
   16.000000    0.862237    0.773368    0.777855
   16.500000    0.782977    0.802527    0.781659
   17.000000    0.764967    0.765294    0.730018
   17.500000    0.727259    0.720873    0.693345
   18.000000    0.624702    0.633143    0.630547
   18.500000    0.573742    0.573780    0.569671
   19.000000    0.516756    0.540112    0.518317
   19.500000    0.460826    0.504648    0.494097
   20.000000    0.438948    0.449473    0.452290
   20.500000    0.384934    0.394461    0.394658
   21.000000    0.334457    0.338046    0.340509
   21.500000    0.284077    0.300723    0.327918
   22.000000    0.250410    0.257162    0.306409
   22.500000    0.233273    0.226543    0.281711
   23.000000    0.232038    0.206507    0.254170
```

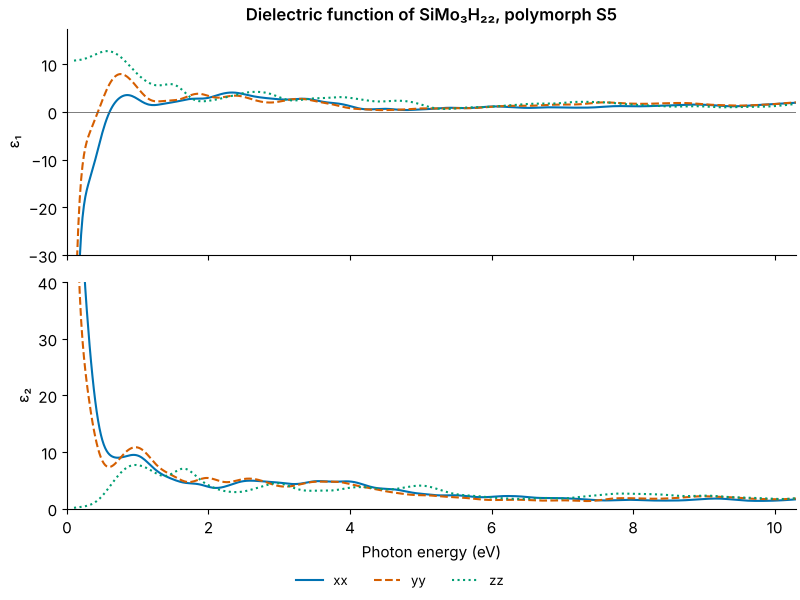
The real (top) and imaginary (bottom) diagonal parts of the dielectric tensor from independent transitions in r²SCAN+rVV10, with the free electrons' term. It is drawn from 0.1 eV, with the scales cut.

The table gives the tensor that results, in the axes above, each value as a mean over 0.02 eV. The complex index is n + ik = √ε, the absorption coefficient is α = 4πk/λ, and the reflectance face on is |(√ε − 1)/(√ε + 1)|². In the table n, k and α are those of the mean of the tensor's diagonal, and R is the mean over its three principal polarisations.

| Energy (eV) | ε₁ xx | ε₁ yy | ε₁ zz | ε₂ xx | ε₂ yy | ε₂ zz | n | k | α (1/µm) | R (%) |
| --- | --- | --- | --- | --- | --- | --- | --- | --- | --- | --- |
| 0.2 | -25.71 | -14.19 | 10.94 | 52.95 | 33.33 | 0.32 | 3.224 | 4.477 | 9.08 | 58.2 |
| 0.3 | -15.22 | -5.25 | 11.37 | 31.87 | 20.29 | 0.58 | 2.721 | 3.230 | 9.82 | 53.0 |
| 0.4 | -9.99 | -1.48 | 12.00 | 19.01 | 12.68 | 1.16 | 2.359 | 2.321 | 9.41 | 48.1 |
| 0.5 | -4.36 | 2.43 | 12.58 | 12.10 | 8.46 | 2.28 | 2.445 | 1.557 | 7.89 | 40.3 |
| 0.6 | -0.09 | 5.79 | 12.69 | 9.58 | 7.37 | 3.84 | 2.773 | 1.250 | 7.60 | 35.1 |
| 0.7 | 2.32 | 7.64 | 12.13 | 9.01 | 8.20 | 5.48 | 2.993 | 1.264 | 8.97 | 34.3 |
| 0.8 | 3.39 | 7.80 | 10.95 | 9.15 | 9.61 | 6.82 | 3.054 | 1.396 | 11.32 | 34.9 |
| 0.9 | 3.42 | 6.71 | 9.41 | 9.46 | 10.63 | 7.58 | 2.984 | 1.545 | 14.10 | 35.5 |
| 1.0 | 2.70 | 5.02 | 7.88 | 9.39 | 10.81 | 7.70 | 2.815 | 1.651 | 16.74 | 35.6 |
| 1.1 | 1.83 | 3.36 | 6.63 | 8.62 | 10.04 | 7.34 | 2.594 | 1.670 | 18.62 | 34.8 |
| 1.2 | 1.44 | 2.39 | 5.80 | 7.45 | 8.64 | 6.68 | 2.393 | 1.587 | 19.30 | 32.7 |
| 1.3 | 1.53 | 2.20 | 5.54 | 6.42 | 7.33 | 6.01 | 2.277 | 1.446 | 19.06 | 30.1 |
| 1.4 | 1.79 | 2.32 | 5.74 | 5.71 | 6.47 | 5.80 | 2.249 | 1.332 | 18.91 | 28.1 |
| 1.5 | 2.04 | 2.42 | 5.75 | 5.18 | 5.79 | 6.30 | 2.246 | 1.282 | 19.49 | 26.9 |
| 1.6 | 2.33 | 2.67 | 4.96 | 4.76 | 5.13 | 6.97 | 2.218 | 1.266 | 20.53 | 25.8 |
| 1.7 | 2.63 | 3.21 | 3.59 | 4.53 | 4.73 | 6.93 | 2.166 | 1.245 | 21.46 | 24.9 |
| 1.8 | 2.77 | 3.72 | 2.53 | 4.43 | 4.86 | 6.04 | 2.114 | 1.209 | 22.05 | 24.3 |
| 1.9 | 2.78 | 3.74 | 2.22 | 4.22 | 5.28 | 4.95 | 2.067 | 1.165 | 22.44 | 23.3 |
| 2.0 | 2.95 | 3.33 | 2.33 | 3.87 | 5.42 | 4.15 | 2.024 | 1.107 | 22.43 | 21.9 |
| 2.1 | 3.37 | 3.01 | 2.56 | 3.67 | 5.12 | 3.59 | 2.009 | 1.027 | 21.86 | 20.5 |
| 2.2 | 3.81 | 3.07 | 2.89 | 3.81 | 4.76 | 3.20 | 2.043 | 0.959 | 21.39 | 19.7 |
| 2.3 | 4.04 | 3.32 | 3.25 | 4.17 | 4.71 | 2.99 | 2.103 | 0.941 | 21.94 | 19.9 |
| 2.4 | 3.99 | 3.40 | 3.61 | 4.59 | 4.97 | 2.94 | 2.147 | 0.970 | 23.61 | 20.8 |
| 2.5 | 3.71 | 3.15 | 3.95 | 4.88 | 5.25 | 3.06 | 2.155 | 1.020 | 25.84 | 21.7 |
| 2.6 | 3.37 | 2.71 | 4.16 | 4.95 | 5.31 | 3.35 | 2.132 | 1.064 | 28.03 | 22.4 |
| 2.7 | 3.11 | 2.29 | 4.19 | 4.90 | 5.11 | 3.72 | 2.095 | 1.092 | 29.88 | 22.7 |
| 2.8 | 2.92 | 2.02 | 4.04 | 4.81 | 4.74 | 4.11 | 2.055 | 1.108 | 31.43 | 22.6 |
| 2.9 | 2.77 | 1.98 | 3.65 | 4.72 | 4.32 | 4.43 | 2.011 | 1.116 | 32.80 | 22.2 |
| 3.0 | 2.64 | 2.16 | 3.08 | 4.60 | 3.99 | 4.49 | 1.964 | 1.110 | 33.75 | 21.6 |
| 3.1 | 2.58 | 2.45 | 2.58 | 4.45 | 3.90 | 4.18 | 1.927 | 1.084 | 34.07 | 20.9 |
| 3.2 | 2.64 | 2.68 | 2.40 | 4.36 | 4.04 | 3.70 | 1.918 | 1.052 | 34.11 | 20.2 |
| 3.3 | 2.75 | 2.73 | 2.50 | 4.43 | 4.31 | 3.33 | 1.935 | 1.040 | 34.79 | 20.1 |
| 3.4 | 2.71 | 2.58 | 2.71 | 4.65 | 4.60 | 3.18 | 1.949 | 1.063 | 36.63 | 20.6 |
| 3.5 | 2.47 | 2.29 | 2.84 | 4.84 | 4.76 | 3.19 | 1.936 | 1.101 | 39.05 | 21.2 |
| 3.6 | 2.17 | 1.99 | 2.89 | 4.86 | 4.79 | 3.20 | 1.902 | 1.126 | 41.09 | 21.6 |
| 3.7 | 1.95 | 1.73 | 2.96 | 4.79 | 4.78 | 3.20 | 1.872 | 1.137 | 42.63 | 21.8 |
| 3.8 | 1.80 | 1.42 | 3.07 | 4.77 | 4.76 | 3.29 | 1.852 | 1.154 | 44.43 | 22.2 |
| 3.9 | 1.58 | 1.06 | 3.09 | 4.82 | 4.62 | 3.50 | 1.821 | 1.185 | 46.85 | 22.8 |
| 4.0 | 1.22 | 0.77 | 2.95 | 4.81 | 4.35 | 3.71 | 1.766 | 1.214 | 49.21 | 23.3 |
| 4.1 | 0.82 | 0.63 | 2.72 | 4.59 | 4.06 | 3.81 | 1.698 | 1.222 | 50.79 | 23.4 |
| 4.2 | 0.58 | 0.54 | 2.49 | 4.21 | 3.82 | 3.81 | 1.632 | 1.209 | 51.46 | 23.0 |
| 4.3 | 0.54 | 0.45 | 2.29 | 3.84 | 3.59 | 3.71 | 1.576 | 1.179 | 51.38 | 22.3 |
| 4.4 | 0.62 | 0.39 | 2.18 | 3.61 | 3.35 | 3.55 | 1.537 | 1.140 | 50.84 | 21.4 |
| 4.5 | 0.65 | 0.38 | 2.22 | 3.52 | 3.10 | 3.43 | 1.517 | 1.104 | 50.36 | 20.6 |
| 4.6 | 0.57 | 0.42 | 2.31 | 3.45 | 2.89 | 3.44 | 1.507 | 1.082 | 50.43 | 20.2 |
| 4.7 | 0.45 | 0.47 | 2.34 | 3.28 | 2.71 | 3.59 | 1.493 | 1.070 | 50.96 | 20.0 |
| 4.8 | 0.39 | 0.54 | 2.23 | 3.03 | 2.55 | 3.81 | 1.476 | 1.060 | 51.57 | 19.6 |
| 4.9 | 0.44 | 0.64 | 1.97 | 2.80 | 2.43 | 4.00 | 1.460 | 1.054 | 52.37 | 19.1 |
| 5.0 | 0.53 | 0.72 | 1.57 | 2.65 | 2.39 | 4.08 | 1.435 | 1.059 | 53.65 | 18.8 |
| 5.1 | 0.59 | 0.73 | 1.12 | 2.52 | 2.36 | 3.94 | 1.391 | 1.058 | 54.67 | 18.5 |
| 5.2 | 0.69 | 0.71 | 0.78 | 2.40 | 2.28 | 3.61 | 1.339 | 1.033 | 54.42 | 17.9 |
| 5.3 | 0.80 | 0.73 | 0.63 | 2.35 | 2.17 | 3.21 | 1.303 | 0.989 | 53.13 | 16.9 |
| 5.4 | 0.87 | 0.77 | 0.63 | 2.37 | 2.09 | 2.84 | 1.285 | 0.947 | 51.84 | 15.9 |
| 5.5 | 0.84 | 0.78 | 0.73 | 2.37 | 2.03 | 2.57 | 1.272 | 0.913 | 50.88 | 15.1 |
| 5.6 | 0.80 | 0.77 | 0.87 | 2.29 | 1.94 | 2.40 | 1.259 | 0.879 | 49.87 | 14.3 |
| 5.7 | 0.82 | 0.78 | 0.95 | 2.16 | 1.82 | 2.32 | 1.248 | 0.840 | 48.55 | 13.3 |
| 5.8 | 0.92 | 0.85 | 0.98 | 2.05 | 1.68 | 2.23 | 1.246 | 0.798 | 46.93 | 12.3 |
| 5.9 | 1.05 | 0.96 | 1.01 | 2.04 | 1.59 | 2.09 | 1.258 | 0.758 | 45.32 | 11.3 |
| 6.0 | 1.14 | 1.08 | 1.10 | 2.10 | 1.54 | 1.97 | 1.281 | 0.731 | 44.46 | 10.7 |
| 6.1 | 1.14 | 1.18 | 1.20 | 2.20 | 1.54 | 1.88 | 1.300 | 0.720 | 44.53 | 10.5 |
| 6.2 | 1.07 | 1.25 | 1.30 | 2.24 | 1.56 | 1.81 | 1.309 | 0.715 | 44.91 | 10.4 |
| 6.3 | 0.98 | 1.28 | 1.42 | 2.23 | 1.59 | 1.76 | 1.313 | 0.707 | 45.17 | 10.3 |
| 6.4 | 0.90 | 1.27 | 1.55 | 2.18 | 1.58 | 1.75 | 1.314 | 0.699 | 45.31 | 10.3 |
| 6.5 | 0.85 | 1.27 | 1.65 | 2.07 | 1.54 | 1.78 | 1.314 | 0.684 | 45.09 | 10.1 |
| 6.6 | 0.86 | 1.31 | 1.72 | 1.96 | 1.48 | 1.83 | 1.320 | 0.666 | 44.52 | 9.7 |
| 6.7 | 0.93 | 1.39 | 1.74 | 1.90 | 1.44 | 1.88 | 1.334 | 0.653 | 44.33 | 9.5 |
| 6.8 | 0.96 | 1.47 | 1.73 | 1.90 | 1.44 | 1.89 | 1.345 | 0.648 | 44.68 | 9.4 |
| 6.9 | 0.95 | 1.52 | 1.76 | 1.90 | 1.46 | 1.84 | 1.351 | 0.642 | 44.92 | 9.4 |
| 7.0 | 0.92 | 1.53 | 1.88 | 1.87 | 1.48 | 1.81 | 1.359 | 0.633 | 44.94 | 9.3 |
| 7.1 | 0.90 | 1.54 | 2.02 | 1.81 | 1.47 | 1.88 | 1.371 | 0.627 | 45.14 | 9.4 |
| 7.2 | 0.89 | 1.57 | 2.10 | 1.75 | 1.41 | 2.02 | 1.382 | 0.624 | 45.56 | 9.4 |
| 7.3 | 0.89 | 1.66 | 2.11 | 1.67 | 1.36 | 2.15 | 1.393 | 0.620 | 45.90 | 9.3 |
| 7.4 | 0.92 | 1.81 | 2.09 | 1.58 | 1.37 | 2.27 | 1.410 | 0.617 | 46.30 | 9.3 |
| 7.5 | 0.99 | 1.94 | 2.06 | 1.50 | 1.47 | 2.38 | 1.432 | 0.623 | 47.34 | 9.5 |
| 7.6 | 1.09 | 2.00 | 2.00 | 1.46 | 1.64 | 2.50 | 1.453 | 0.642 | 49.48 | 9.8 |
| 7.7 | 1.18 | 1.95 | 1.90 | 1.49 | 1.78 | 2.62 | 1.459 | 0.673 | 52.50 | 10.3 |
| 7.8 | 1.22 | 1.85 | 1.74 | 1.54 | 1.86 | 2.68 | 1.447 | 0.699 | 55.30 | 10.6 |
| 7.9 | 1.21 | 1.77 | 1.60 | 1.57 | 1.86 | 2.66 | 1.426 | 0.713 | 57.05 | 10.8 |
| 8.0 | 1.18 | 1.72 | 1.51 | 1.57 | 1.85 | 2.63 | 1.408 | 0.715 | 57.96 | 10.7 |
| 8.1 | 1.18 | 1.70 | 1.44 | 1.53 | 1.82 | 2.61 | 1.394 | 0.712 | 58.46 | 10.6 |
| 8.2 | 1.20 | 1.70 | 1.35 | 1.48 | 1.78 | 2.59 | 1.384 | 0.705 | 58.58 | 10.4 |
| 8.3 | 1.25 | 1.74 | 1.27 | 1.45 | 1.76 | 2.55 | 1.380 | 0.696 | 58.58 | 10.3 |
| 8.4 | 1.30 | 1.79 | 1.19 | 1.44 | 1.78 | 2.50 | 1.380 | 0.691 | 58.82 | 10.3 |
| 8.5 | 1.35 | 1.83 | 1.12 | 1.44 | 1.82 | 2.41 | 1.380 | 0.685 | 59.04 | 10.2 |
| 8.6 | 1.41 | 1.86 | 1.11 | 1.45 | 1.89 | 2.31 | 1.387 | 0.679 | 59.21 | 10.2 |
| 8.7 | 1.47 | 1.87 | 1.15 | 1.48 | 1.99 | 2.25 | 1.400 | 0.681 | 60.03 | 10.2 |
| 8.8 | 1.52 | 1.82 | 1.19 | 1.55 | 2.10 | 2.24 | 1.412 | 0.694 | 61.94 | 10.5 |
| 8.9 | 1.53 | 1.73 | 1.20 | 1.63 | 2.18 | 2.27 | 1.413 | 0.717 | 64.67 | 10.9 |
| 9.0 | 1.50 | 1.61 | 1.14 | 1.72 | 2.20 | 2.31 | 1.401 | 0.740 | 67.50 | 11.3 |
| 9.1 | 1.43 | 1.50 | 1.05 | 1.78 | 2.17 | 2.29 | 1.377 | 0.755 | 69.59 | 11.5 |
| 9.2 | 1.32 | 1.44 | 0.98 | 1.79 | 2.12 | 2.20 | 1.348 | 0.756 | 70.51 | 11.5 |
| 9.3 | 1.23 | 1.39 | 0.97 | 1.74 | 2.07 | 2.10 | 1.322 | 0.745 | 70.19 | 11.1 |
| 9.4 | 1.18 | 1.35 | 1.00 | 1.63 | 2.01 | 2.03 | 1.303 | 0.724 | 68.99 | 10.6 |
| 9.5 | 1.21 | 1.32 | 1.03 | 1.52 | 1.92 | 1.99 | 1.294 | 0.699 | 67.33 | 10.0 |
| 9.6 | 1.28 | 1.34 | 1.04 | 1.43 | 1.83 | 1.96 | 1.294 | 0.673 | 65.46 | 9.5 |
| 9.7 | 1.37 | 1.40 | 1.06 | 1.39 | 1.76 | 1.91 | 1.303 | 0.648 | 63.70 | 9.0 |
| 9.8 | 1.47 | 1.47 | 1.09 | 1.38 | 1.72 | 1.87 | 1.319 | 0.628 | 62.40 | 8.7 |
| 9.9 | 1.57 | 1.55 | 1.13 | 1.40 | 1.69 | 1.81 | 1.337 | 0.611 | 61.27 | 8.5 |
| 10.0 | 1.66 | 1.64 | 1.21 | 1.43 | 1.67 | 1.75 | 1.363 | 0.593 | 60.10 | 8.3 |
| 10.1 | 1.75 | 1.76 | 1.35 | 1.49 | 1.68 | 1.71 | 1.400 | 0.581 | 59.50 | 8.3 |
| 10.2 | 1.84 | 1.89 | 1.51 | 1.56 | 1.73 | 1.75 | 1.443 | 0.581 | 60.09 | 8.5 |
| 10.5 | 2.01 | 2.26 | 1.84 | 1.93 | 2.08 | 2.25 | 1.573 | 0.664 | 70.64 | 10.9 |
| 11.0 | 1.98 | 2.13 | 1.27 | 2.67 | 3.58 | 3.04 | 1.639 | 0.945 | 105.35 | 16.7 |
| 11.5 | 0.74 | 0.04 | 0.24 | 3.34 | 3.93 | 3.20 | 1.386 | 1.258 | 146.59 | 23.8 |
| 12.0 | -0.20 | -0.81 | -0.49 | 2.85 | 2.52 | 2.43 | 1.035 | 1.255 | 152.65 | 27.8 |
| 12.5 | -0.55 | -0.58 | -0.58 | 2.07 | 1.79 | 1.76 | 0.833 | 1.124 | 142.43 | 28.0 |
| 13.0 | -0.43 | -0.33 | -0.32 | 1.35 | 1.31 | 1.20 | 0.699 | 0.921 | 121.29 | 25.1 |
| 13.5 | -0.08 | -0.09 | 0.02 | 1.07 | 1.21 | 1.11 | 0.736 | 0.767 | 104.90 | 18.3 |
| 14.0 | 0.15 | 0.03 | 0.09 | 1.02 | 1.16 | 1.13 | 0.773 | 0.713 | 101.20 | 15.3 |
| 14.5 | 0.17 | -0.01 | 0.03 | 1.06 | 1.06 | 1.05 | 0.748 | 0.705 | 103.65 | 15.8 |
| 15.0 | 0.18 | 0.08 | 0.09 | 0.94 | 0.89 | 0.88 | 0.715 | 0.630 | 95.74 | 14.4 |
| 15.5 | 0.21 | 0.13 | 0.18 | 0.92 | 0.85 | 0.82 | 0.727 | 0.594 | 93.37 | 12.9 |
| 16.0 | 0.23 | 0.22 | 0.23 | 0.87 | 0.77 | 0.78 | 0.729 | 0.552 | 89.53 | 11.5 |
| 16.5 | 0.23 | 0.26 | 0.28 | 0.79 | 0.79 | 0.78 | 0.737 | 0.533 | 89.17 | 10.7 |
| 17.0 | 0.27 | 0.25 | 0.25 | 0.77 | 0.78 | 0.74 | 0.728 | 0.524 | 90.34 | 10.7 |
| 17.5 | 0.21 | 0.19 | 0.24 | 0.71 | 0.72 | 0.70 | 0.691 | 0.515 | 91.30 | 11.5 |
| 18.0 | 0.25 | 0.22 | 0.26 | 0.62 | 0.63 | 0.63 | 0.676 | 0.462 | 84.28 | 10.5 |
| 18.5 | 0.25 | 0.26 | 0.27 | 0.59 | 0.58 | 0.57 | 0.667 | 0.433 | 81.17 | 10.1 |
| 19.0 | 0.26 | 0.27 | 0.30 | 0.52 | 0.55 | 0.52 | 0.661 | 0.401 | 77.13 | 9.5 |
| 19.5 | 0.30 | 0.27 | 0.31 | 0.46 | 0.50 | 0.50 | 0.655 | 0.371 | 73.34 | 8.9 |
| 20.0 | 0.32 | 0.27 | 0.31 | 0.43 | 0.44 | 0.44 | 0.646 | 0.341 | 69.21 | 8.6 |
| 20.5 | 0.33 | 0.29 | 0.33 | 0.39 | 0.40 | 0.39 | 0.642 | 0.305 | 63.35 | 8.0 |
| 21.0 | 0.34 | 0.31 | 0.36 | 0.34 | 0.34 | 0.35 | 0.641 | 0.267 | 56.85 | 7.3 |
| 21.5 | 0.38 | 0.35 | 0.40 | 0.28 | 0.30 | 0.33 | 0.656 | 0.230 | 50.21 | 6.2 |
| 22.0 | 0.42 | 0.38 | 0.41 | 0.25 | 0.26 | 0.31 | 0.668 | 0.203 | 45.29 | 5.4 |
| 22.5 | 0.47 | 0.41 | 0.42 | 0.23 | 0.22 | 0.28 | 0.684 | 0.181 | 41.22 | 4.6 |
| 23.0 | 0.50 | 0.45 | 0.44 | 0.23 | 0.21 | 0.25 | 0.701 | 0.165 | 38.48 | 4.0 |

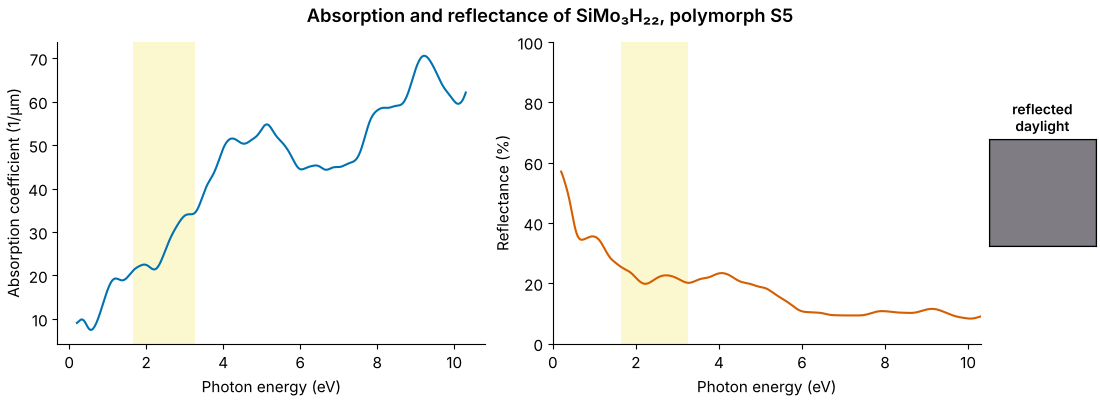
The absorption coefficient of the mean permittivity (left), and the reflectance face on as a mean over polarisations, smoothed by 0.05 eV (middle). Yellow marks the visible range. The square is the colour of reflected daylight.

Reflected daylight has the CIELAB coordinates L* 52, a* 3, b* -3, which is grey.

These are the most prominent peaks of the mean ε₂ between bands below 10 eV, after smoothing by 0.1 eV.

| Energy (eV) | ε₂ |
| --- | --- |
| 0.96 | 8.86 |
| 9.06 | 2.06 |

#### Energy loss and films

A fast electron loses energy in proportion to −Im(1/ε), which peaks at a plasmon, where ε₁ passes through zero. A peak at which ε₁ stays far from zero comes from transitions between bands, and the main plasmon can lie above the range shown. Local fields, which are left out, move such peaks.

A free-standing film of thickness d passes the share |(1 − r²) e^(iδ) / (1 − r² e^(2iδ))|² of the light, with r = (√ε − 1)/(√ε + 1) and δ = 2π √ε d/λ. The table gives it in %, for the mean permittivity.

| Wavelength (nm) | 5 nm | 20 nm | 50 nm |
| --- | --- | --- | --- |
| 193 | 75.8 | 38.9 | 11.0 |
| 248 | 70.3 | 31.0 | 7.1 |
| 355 | 70.7 | 32.8 | 11.5 |
| 405 | 73.6 | 36.4 | 14.2 |
| 486 | 76.0 | 39.6 | 17.7 |
| 589 | 81.1 | 48.0 | 23.4 |
| 656 | 80.2 | 46.4 | 21.9 |
| 1064 | 80.0 | 46.0 | 21.3 |
| 1550 | 84.4 | 53.6 | 27.3 |
| 2500 | 91.0 | 70.1 | 45.2 |

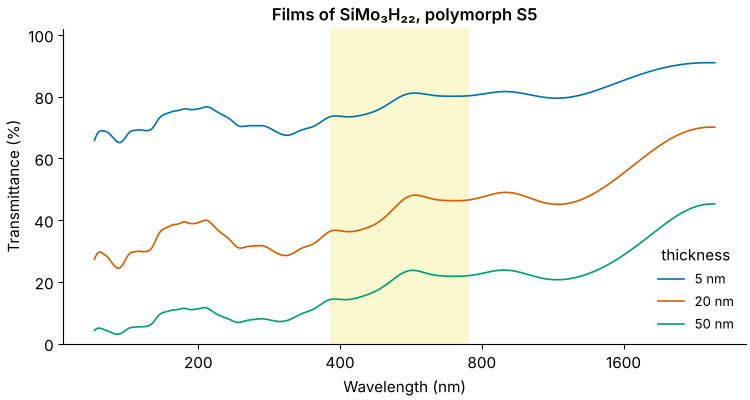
The transmittance of free-standing films of fine grains. Yellow marks the visible range.

#### Error bars

Each value was found again on each mesh alone. Its error bar is their standard deviation. The meshes are close to each other, and all have the same count along a₃, so that covers only part of the sampling's error, and not the smearing, the functional or the assumed damping. Every mesh has the carriers' plasma energies, whose own error is left out.

|  | Value | 11×7×2 | 12×7×2 | 13×8×2 | ± |
| --- | --- | --- | --- | --- | --- |
| Plasma edge along x, where ε₁ first rises through zero (eV) | 0.60 | 0.60 | 0.60 | 0.61 | 0.01 |
| Plasma edge along y, where ε₁ first rises through zero (eV) | 0.44 | 0.40 | 0.43 | 0.47 | 0.04 |
| Reflectance at 193 nm (%) | 10.2 | 10.2 | 10.2 | 10.3 | 0.1 |
| Reflectance at 450 nm (%) | 22.7 | 22.7 | 22.7 | 22.6 | 0.0 |
| Reflectance at 589 nm (%) | 20.4 | 20.3 | 20.3 | 20.7 | 0.2 |
| Reflectance at 1550 nm (%) | 34.9 | 34.8 | 35.2 | 34.6 | 0.3 |

#### Limits

n, k, α, the loss function and the films use the plain mean of ε, which is rough wherever ε₁ has unlike signs along the axes.



Further known sources of error: the limited number of empty bands.

## Fermi surface and conduction of SiMo3H22 (S5)

The bands are VASP's, in r²SCAN, with a Hubbard U where the polymorph has one.

The values are those of state S5, which stands for the polymorph.

The cell, in Å, is the one relaxed in r²SCAN+rVV10, with 52 atoms. Tensors are in its Cartesian frame.

```
    2.9326    -0.0004     0.0000
    0.0015     5.0446    -0.0010
    0.2480     1.4436    39.2948
```

The density was found in r²SCAN without spin polarisation or U, in VASP, with plane waves to 500 eV on an 11×6×2 mesh. The levels were then calculated on a 22×14×4 mesh, at 620 distinct points, and BoltzTraP2's Fourier series carried them to a 165×99×15 one. All that took 9919 s on 16 CPUs (AMD EPYC). These are the levels of the 8 bands that come nearest to the Fermi level, in eV from VASP's value of it, at the 120 points where one is nearest.

| k | Band 64 | Band 65 | Band 66 | Band 67 | Band 68 | Band 69 | Band 70 | Band 71 |
| --- | --- | --- | --- | --- | --- | --- | --- | --- |
| (−0.045, 0.429, 0) | −0.887 | −0.762 | −0.578 | −0.309 | −0.291 | 0.001 | 0.311 | 0.468 |
| (0.045, 0.429, 0.25) | −0.887 | −0.762 | −0.578 | −0.309 | −0.290 | 0.001 | 0.311 | 0.468 |
| (−0.045, 0.429, 0.25) | −0.887 | −0.762 | −0.578 | −0.309 | −0.291 | 0.001 | 0.311 | 0.468 |
| (0.045, −0.429, 0.25) | −0.887 | −0.762 | −0.578 | −0.309 | −0.291 | 0.001 | 0.311 | 0.468 |
| (−0.045, −0.429, 0.25) | −0.887 | −0.762 | −0.578 | −0.309 | −0.290 | 0.001 | 0.311 | 0.468 |
| (0.045, 0.429, 0.5) | −0.887 | −0.762 | −0.578 | −0.309 | −0.290 | 0.001 | 0.311 | 0.468 |
| (−0.045, 0.429, 0.5) | −0.887 | −0.762 | −0.578 | −0.309 | −0.291 | 0.001 | 0.311 | 0.468 |
| (0, 0.357, 0) | −0.914 | −0.829 | −0.641 | −0.578 | −0.089 | −0.002 | 0.206 | 0.230 |
| (0.045, 0.429, 0) | −0.887 | −0.762 | −0.578 | −0.309 | −0.290 | 0.002 | 0.311 | 0.468 |
| (0, 0.357, 0.25) | −0.914 | −0.829 | −0.641 | −0.578 | −0.089 | −0.002 | 0.206 | 0.230 |
| (0, −0.357, 0.25) | −0.914 | −0.829 | −0.641 | −0.578 | −0.089 | −0.002 | 0.206 | 0.230 |
| (0, 0.357, 0.5) | −0.914 | −0.829 | −0.641 | −0.578 | −0.089 | −0.002 | 0.206 | 0.230 |
| (0.227, 0.5, 0) | −1.224 | −0.873 | −0.808 | −0.793 | −0.177 | 0.004 | 0.994 | 1.266 |
| (0.227, 0.5, 0.25) | −1.224 | −0.873 | −0.808 | −0.793 | −0.177 | 0.004 | 0.994 | 1.266 |
| (−0.227, 0.5, 0.25) | −1.224 | −0.873 | −0.808 | −0.793 | −0.177 | 0.004 | 0.994 | 1.266 |
| (0.227, 0.5, 0.5) | −1.224 | −0.873 | −0.808 | −0.793 | −0.177 | 0.004 | 0.994 | 1.266 |
| (0.318, 0.286, 0) | −1.181 | −0.961 | −0.822 | −0.629 | 0.007 | 0.388 | 1.203 | 1.498 |
| (−0.318, 0.286, 0) | −1.181 | −0.960 | −0.822 | −0.630 | 0.007 | 0.386 | 1.203 | 1.497 |
| (0.318, 0.286, 0.25) | −1.181 | −0.961 | −0.822 | −0.629 | 0.007 | 0.388 | 1.203 | 1.498 |
| (−0.318, 0.286, 0.25) | −1.181 | −0.960 | −0.822 | −0.630 | 0.007 | 0.386 | 1.203 | 1.497 |
| (0.318, −0.286, 0.25) | −1.181 | −0.960 | −0.822 | −0.630 | 0.007 | 0.386 | 1.203 | 1.497 |
| (−0.318, −0.286, 0.25) | −1.181 | −0.961 | −0.822 | −0.629 | 0.007 | 0.388 | 1.203 | 1.498 |
| (0.318, 0.286, 0.5) | −1.181 | −0.961 | −0.822 | −0.629 | 0.007 | 0.388 | 1.203 | 1.498 |
| (−0.318, 0.286, 0.5) | −1.181 | −0.960 | −0.822 | −0.630 | 0.007 | 0.386 | 1.203 | 1.497 |
| (0.364, 0.143, 0) | −1.485 | −1.071 | −1.054 | −0.640 | −0.010 | 0.253 | 0.946 | 1.475 |
| (0.045, 0.357, 0) | −0.882 | −0.872 | −0.613 | −0.531 | −0.136 | −0.010 | 0.220 | 0.253 |
| (0.364, 0.143, 0.25) | −1.485 | −1.071 | −1.054 | −0.640 | −0.010 | 0.253 | 0.946 | 1.475 |
| (0.045, 0.357, 0.25) | −0.882 | −0.872 | −0.613 | −0.531 | −0.136 | −0.010 | 0.220 | 0.253 |
| (−0.045, −0.357, 0.25) | −0.882 | −0.872 | −0.613 | −0.531 | −0.136 | −0.010 | 0.220 | 0.253 |
| (−0.364, −0.143, 0.25) | −1.485 | −1.071 | −1.054 | −0.640 | −0.010 | 0.253 | 0.946 | 1.475 |
| (0.364, 0.143, 0.5) | −1.485 | −1.071 | −1.054 | −0.640 | −0.010 | 0.253 | 0.946 | 1.475 |
| (0.045, 0.357, 0.5) | −0.882 | −0.872 | −0.613 | −0.531 | −0.136 | −0.010 | 0.220 | 0.253 |
| (−0.364, 0.143, 0) | −1.485 | −1.070 | −1.055 | −0.641 | −0.011 | 0.252 | 0.946 | 1.476 |
| (−0.045, 0.357, 0) | −0.882 | −0.872 | −0.614 | −0.532 | −0.136 | −0.011 | 0.220 | 0.253 |
| (−0.364, 0.143, 0.25) | −1.485 | −1.070 | −1.055 | −0.641 | −0.011 | 0.252 | 0.946 | 1.476 |
| (−0.045, 0.357, 0.25) | −0.882 | −0.872 | −0.614 | −0.532 | −0.136 | −0.011 | 0.220 | 0.253 |
| (0.045, −0.357, 0.25) | −0.882 | −0.872 | −0.614 | −0.532 | −0.136 | −0.011 | 0.220 | 0.253 |
| (0.364, −0.143, 0.25) | −1.485 | −1.070 | −1.055 | −0.641 | −0.011 | 0.252 | 0.946 | 1.476 |
| (−0.364, 0.143, 0.5) | −1.485 | −1.070 | −1.055 | −0.641 | −0.011 | 0.252 | 0.946 | 1.476 |
| (−0.045, 0.357, 0.5) | −0.882 | −0.872 | −0.614 | −0.532 | −0.136 | −0.011 | 0.220 | 0.253 |
| (0.227, 0, 0) | −1.270 | −1.257 | −0.585 | −0.298 | −0.223 | 0.015 | 0.393 | 0.575 |
| (0.227, 0, 0.25) | −1.270 | −1.257 | −0.585 | −0.298 | −0.223 | 0.015 | 0.393 | 0.575 |
| (−0.227, 0, 0.25) | −1.270 | −1.257 | −0.585 | −0.298 | −0.223 | 0.015 | 0.393 | 0.575 |
| (0.227, 0, 0.5) | −1.270 | −1.257 | −0.585 | −0.298 | −0.223 | 0.015 | 0.393 | 0.575 |
| (0.409, 0, 0) | −1.505 | −1.298 | −1.252 | −0.807 | −0.203 | 0.020 | 0.828 | 1.486 |
| (0.409, 0, 0.25) | −1.505 | −1.298 | −1.252 | −0.807 | −0.203 | 0.020 | 0.828 | 1.486 |
| (−0.409, 0, 0.25) | −1.505 | −1.298 | −1.252 | −0.807 | −0.203 | 0.020 | 0.828 | 1.486 |
| (0.409, 0, 0.5) | −1.505 | −1.298 | −1.252 | −0.807 | −0.203 | 0.020 | 0.828 | 1.486 |
| (0, 0.429, 0) | −0.853 | −0.778 | −0.577 | −0.313 | −0.280 | 0.024 | 0.280 | 0.440 |
| (0, 0.429, 0.25) | −0.853 | −0.778 | −0.577 | −0.313 | −0.280 | 0.024 | 0.280 | 0.440 |
| (0, −0.429, 0.25) | −0.853 | −0.778 | −0.577 | −0.313 | −0.280 | 0.024 | 0.280 | 0.440 |
| (0, 0.429, 0.5) | −0.853 | −0.778 | −0.577 | −0.313 | −0.280 | 0.024 | 0.280 | 0.440 |
| (0.5, 0.071, 0) | −1.479 | −1.208 | −1.093 | −0.842 | −0.318 | 0.026 | 0.913 | 1.756 |
| (0.5, 0.071, 0.25) | −1.479 | −1.208 | −1.093 | −0.842 | −0.318 | 0.026 | 0.913 | 1.756 |
| (0.5, −0.071, 0.25) | −1.479 | −1.208 | −1.093 | −0.842 | −0.318 | 0.026 | 0.913 | 1.756 |
| (0.5, 0.071, 0.5) | −1.479 | −1.208 | −1.093 | −0.842 | −0.318 | 0.026 | 0.913 | 1.756 |
| (0, 0, 0) | −1.162 | −0.869 | −0.695 | −0.638 | −0.430 | 0.028 | 0.688 | 0.826 |
| (0, 0, 0.25) | −1.162 | −0.869 | −0.695 | −0.638 | −0.430 | 0.028 | 0.688 | 0.826 |
| (0, 0, 0.5) | −1.162 | −0.869 | −0.695 | −0.638 | −0.430 | 0.028 | 0.688 | 0.826 |
| (0.455, 0, 0) | −1.486 | −1.318 | −1.163 | −0.871 | −0.350 | −0.030 | 0.844 | 1.661 |
| (0.455, 0, 0.25) | −1.486 | −1.318 | −1.163 | −0.871 | −0.350 | −0.030 | 0.844 | 1.661 |
| (−0.455, 0, 0.25) | −1.486 | −1.318 | −1.163 | −0.871 | −0.350 | −0.030 | 0.844 | 1.661 |
| (0.455, 0, 0.5) | −1.486 | −1.318 | −1.163 | −0.871 | −0.350 | −0.030 | 0.844 | 1.661 |
| (0.227, 0.071, 0) | −1.361 | −1.114 | −0.576 | −0.313 | −0.209 | −0.032 | 0.419 | 0.560 |
| (−0.227, 0.071, 0) | −1.361 | −1.114 | −0.576 | −0.313 | −0.210 | −0.032 | 0.418 | 0.559 |
| (0.409, 0.143, 0) | −1.514 | −1.062 | −1.027 | −0.723 | −0.032 | 0.257 | 1.036 | 1.675 |
| (0.227, 0.071, 0.25) | −1.361 | −1.114 | −0.576 | −0.313 | −0.209 | −0.032 | 0.419 | 0.560 |
| (−0.227, 0.071, 0.25) | −1.361 | −1.114 | −0.576 | −0.313 | −0.210 | −0.032 | 0.418 | 0.559 |
| (0.409, 0.143, 0.25) | −1.514 | −1.062 | −1.027 | −0.723 | −0.032 | 0.257 | 1.036 | 1.675 |
| (−0.409, −0.143, 0.25) | −1.514 | −1.062 | −1.027 | −0.723 | −0.032 | 0.257 | 1.036 | 1.675 |
| (0.227, −0.071, 0.25) | −1.361 | −1.114 | −0.576 | −0.313 | −0.210 | −0.032 | 0.418 | 0.559 |
| (−0.227, −0.071, 0.25) | −1.361 | −1.114 | −0.576 | −0.313 | −0.209 | −0.032 | 0.419 | 0.560 |
| (0.227, 0.071, 0.5) | −1.361 | −1.114 | −0.576 | −0.313 | −0.209 | −0.032 | 0.419 | 0.560 |
| (−0.227, 0.071, 0.5) | −1.361 | −1.114 | −0.576 | −0.313 | −0.210 | −0.032 | 0.418 | 0.559 |
| (0.409, 0.143, 0.5) | −1.514 | −1.062 | −1.027 | −0.723 | −0.032 | 0.257 | 1.036 | 1.675 |
| (−0.409, 0.143, 0) | −1.515 | −1.061 | −1.028 | −0.724 | −0.033 | 0.256 | 1.036 | 1.675 |
| (0.182, 0.429, 0) | −1.006 | −0.956 | −0.729 | −0.547 | −0.399 | −0.033 | 0.728 | 0.960 |
| (−0.409, 0.143, 0.25) | −1.515 | −1.061 | −1.028 | −0.724 | −0.033 | 0.256 | 1.036 | 1.675 |
| (0.182, 0.429, 0.25) | −1.006 | −0.956 | −0.729 | −0.547 | −0.399 | −0.033 | 0.728 | 0.960 |
| (−0.182, −0.429, 0.25) | −1.006 | −0.956 | −0.729 | −0.547 | −0.399 | −0.033 | 0.728 | 0.960 |
| (0.409, −0.143, 0.25) | −1.515 | −1.061 | −1.028 | −0.724 | −0.033 | 0.256 | 1.036 | 1.675 |
| (−0.409, 0.143, 0.5) | −1.515 | −1.061 | −1.028 | −0.724 | −0.033 | 0.256 | 1.036 | 1.675 |
| (0.182, 0.429, 0.5) | −1.006 | −0.956 | −0.729 | −0.547 | −0.399 | −0.033 | 0.728 | 0.960 |
| (−0.182, 0.429, 0) | −1.006 | −0.956 | −0.730 | −0.547 | −0.399 | −0.034 | 0.727 | 0.959 |
| (−0.182, 0.429, 0.25) | −1.006 | −0.956 | −0.730 | −0.547 | −0.399 | −0.034 | 0.727 | 0.959 |
| (0.182, −0.429, 0.25) | −1.006 | −0.956 | −0.730 | −0.547 | −0.399 | −0.034 | 0.727 | 0.959 |
| (−0.182, 0.429, 0.5) | −1.006 | −0.956 | −0.730 | −0.547 | −0.399 | −0.034 | 0.727 | 0.959 |
| (0, 0.071, 0) | −1.170 | −0.881 | −0.662 | −0.660 | −0.455 | 0.035 | 0.656 | 0.769 |
| (0, 0.071, 0.25) | −1.170 | −0.881 | −0.662 | −0.660 | −0.455 | 0.035 | 0.656 | 0.769 |
| (0, −0.071, 0.25) | −1.170 | −0.881 | −0.662 | −0.660 | −0.455 | 0.035 | 0.656 | 0.769 |
| (0, 0.071, 0.5) | −1.170 | −0.881 | −0.662 | −0.660 | −0.455 | 0.035 | 0.656 | 0.769 |
| (0.273, 0.429, 0) | −1.217 | −0.996 | −0.836 | −0.727 | −0.037 | 0.214 | 1.213 | 1.525 |
| (−0.273, 0.429, 0) | −1.217 | −0.995 | −0.836 | −0.728 | −0.037 | 0.213 | 1.212 | 1.524 |
| (0.273, 0.429, 0.25) | −1.217 | −0.996 | −0.835 | −0.727 | −0.037 | 0.214 | 1.213 | 1.525 |
| (−0.273, 0.429, 0.25) | −1.217 | −0.995 | −0.836 | −0.728 | −0.037 | 0.213 | 1.212 | 1.524 |
| (0.273, −0.429, 0.25) | −1.217 | −0.995 | −0.836 | −0.728 | −0.037 | 0.213 | 1.212 | 1.524 |
| (−0.273, −0.429, 0.25) | −1.217 | −0.996 | −0.836 | −0.727 | −0.037 | 0.214 | 1.213 | 1.525 |
| (0.273, 0.429, 0.5) | −1.217 | −0.996 | −0.835 | −0.727 | −0.037 | 0.214 | 1.213 | 1.525 |
| (−0.273, 0.429, 0.5) | −1.217 | −0.995 | −0.836 | −0.728 | −0.037 | 0.213 | 1.212 | 1.524 |
| (0.136, 0.214, 0) | −1.018 | −0.925 | −0.648 | −0.610 | −0.100 | −0.039 | 0.098 | 0.403 |
| (−0.136, 0.214, 0) | −1.018 | −0.925 | −0.650 | −0.613 | −0.100 | −0.039 | 0.096 | 0.401 |
| (0.136, 0.214, 0.25) | −1.018 | −0.925 | −0.648 | −0.610 | −0.100 | −0.039 | 0.098 | 0.403 |
| (−0.136, 0.214, 0.25) | −1.018 | −0.925 | −0.650 | −0.613 | −0.100 | −0.039 | 0.096 | 0.401 |
| (0.136, −0.214, 0.25) | −1.018 | −0.925 | −0.650 | −0.613 | −0.100 | −0.039 | 0.096 | 0.401 |
| (−0.136, −0.214, 0.25) | −1.018 | −0.925 | −0.648 | −0.610 | −0.100 | −0.039 | 0.098 | 0.403 |
| (0.136, 0.214, 0.5) | −1.018 | −0.925 | −0.648 | −0.610 | −0.100 | −0.039 | 0.098 | 0.403 |
| (−0.136, 0.214, 0.5) | −1.018 | −0.925 | −0.650 | −0.613 | −0.100 | −0.039 | 0.096 | 0.401 |
| (0.091, 0.5, 0) | −0.946 | −0.682 | −0.631 | −0.460 | −0.221 | −0.042 | 0.497 | 0.762 |
| (0.273, 0.5, 0) | −1.288 | −0.881 | −0.872 | −0.808 | 0.042 | 0.150 | 1.242 | 1.538 |
| (0.091, 0.5, 0.25) | −0.946 | −0.682 | −0.631 | −0.460 | −0.221 | −0.042 | 0.497 | 0.762 |
| (0.273, 0.5, 0.25) | −1.288 | −0.881 | −0.872 | −0.808 | 0.042 | 0.150 | 1.242 | 1.538 |
| (−0.273, 0.5, 0.25) | −1.288 | −0.881 | −0.872 | −0.808 | 0.042 | 0.150 | 1.242 | 1.538 |
| (−0.091, 0.5, 0.25) | −0.946 | −0.682 | −0.631 | −0.460 | −0.221 | −0.042 | 0.497 | 0.762 |
| (0.091, 0.5, 0.5) | −0.946 | −0.682 | −0.631 | −0.460 | −0.221 | −0.042 | 0.497 | 0.762 |
| (0.273, 0.5, 0.5) | −1.288 | −0.881 | −0.872 | −0.808 | 0.042 | 0.150 | 1.242 | 1.538 |
| (0.045, 0.5, 0) | −0.887 | −0.658 | −0.628 | −0.387 | −0.151 | −0.044 | 0.410 | 0.679 |
| (0.045, 0.5, 0.25) | −0.887 | −0.658 | −0.628 | −0.387 | −0.151 | −0.044 | 0.410 | 0.679 |
| (−0.045, 0.5, 0.25) | −0.887 | −0.658 | −0.628 | −0.387 | −0.151 | −0.044 | 0.410 | 0.679 |
| (0.045, 0.5, 0.5) | −0.887 | −0.658 | −0.628 | −0.387 | −0.151 | −0.044 | 0.410 | 0.679 |
| (−0.227, 0.286, 0) | −1.280 | −0.928 | −0.594 | −0.483 | −0.413 | 0.047 | 0.673 | 0.810 |

For the density VASP printed:

```
       N       E                     dE             d eps       ncg     rms          rms(c)
DAV:   1    -0.339274107053E+03   -0.33927E+03   -0.24704E+01 28296   0.294E+01    0.160E+01
DAV:   2    -0.347920567474E+03   -0.86465E+01   -0.94493E+01 29776   0.355E+01    0.241E+01
DAV:   3    -0.328688107764E+03    0.19232E+02   -0.46165E+01 27744   0.238E+01    0.457E+00
DAV:   4    -0.329919485184E+03   -0.12314E+01   -0.43643E+00 24696   0.629E+00    0.267E+00
DAV:   5    -0.329943279042E+03   -0.23794E-01   -0.52440E-01 26496   0.293E+00    0.215E+00
DAV:   6    -0.329905998609E+03    0.37280E-01   -0.18250E-01 27408   0.179E+00    0.155E+00
DAV:   7    -0.329904272335E+03    0.17263E-02   -0.21979E-01 29256   0.232E+00    0.121E+00
DAV:   8    -0.329877741983E+03    0.26530E-01   -0.16881E-01 25896   0.169E+00    0.483E-01
DAV:   9    -0.329878939916E+03   -0.11979E-02   -0.32225E-02 27208   0.944E-01    0.402E-01
DAV:  10    -0.329876453300E+03    0.24866E-02   -0.64904E-03 26664   0.479E-01    0.234E-01
DAV:  11    -0.329875051331E+03    0.14020E-02   -0.11411E-03 25480   0.178E-01    0.139E-01
DAV:  12    -0.329873388391E+03    0.16629E-02   -0.10081E-03 24464   0.174E-01    0.678E-02
DAV:  13    -0.329872002376E+03    0.13860E-02   -0.26944E-04 20560   0.115E-01    0.573E-02
DAV:  14    -0.329870874245E+03    0.11281E-02   -0.34195E-04 18888   0.134E-01    0.595E-02
DAV:  15    -0.329870089204E+03    0.78504E-03   -0.37922E-04 19816   0.140E-01    0.529E-02
DAV:  16    -0.329868456016E+03    0.16332E-02   -0.81758E-04 21272   0.209E-01    0.318E-02
DAV:  17    -0.329868187181E+03    0.26883E-03   -0.96790E-04 20000   0.895E-02    0.245E-02
DAV:  18    -0.329867675941E+03    0.51124E-03   -0.70773E-05 15760   0.815E-02    0.188E-02
DAV:  19    -0.329867053564E+03    0.62238E-03   -0.13910E-04 18360   0.947E-02    0.200E-02
DAV:  20    -0.329866642243E+03    0.41132E-03   -0.17901E-04 18072   0.861E-02    0.149E-02
DAV:  21    -0.329866164492E+03    0.47775E-03   -0.10778E-04 18960   0.114E-01    0.172E-02
DAV:  22    -0.329866002698E+03    0.16179E-03   -0.31737E-04 16656   0.850E-02    0.143E-02
DAV:  23    -0.329865897786E+03    0.10491E-03   -0.15680E-04 15888   0.685E-02    0.123E-02
DAV:  24    -0.329865820383E+03    0.77404E-04   -0.11547E-04 16576   0.612E-02    0.997E-03
DAV:  25    -0.329865791383E+03    0.29000E-04   -0.16265E-04 16880   0.503E-02    0.993E-03
DAV:  26    -0.329865781939E+03    0.94445E-05   -0.22309E-04 15944   0.307E-02    0.113E-02
DAV:  27    -0.329865789989E+03   -0.80503E-05   -0.15783E-05 13320   0.981E-03
   1 F= -.32986579E+03 E0= -.32985051E+03  d E =-.305699E-01
```

### The Fermi surface

Counting the electrons on the fine mesh at 300 K puts the Fermi level +6 meV from VASP's. The sheets are:

| Band | Share of the zone filled | States per eV and cell | Speed (10⁶ m/s) | Width (eV) |
| --- | --- | --- | --- | --- |
| 68 | 0.735 | 1.48 | 0.28 | 0.91 |
| 69 | 0.264 | 3.95 | 0.22 | 0.80 |

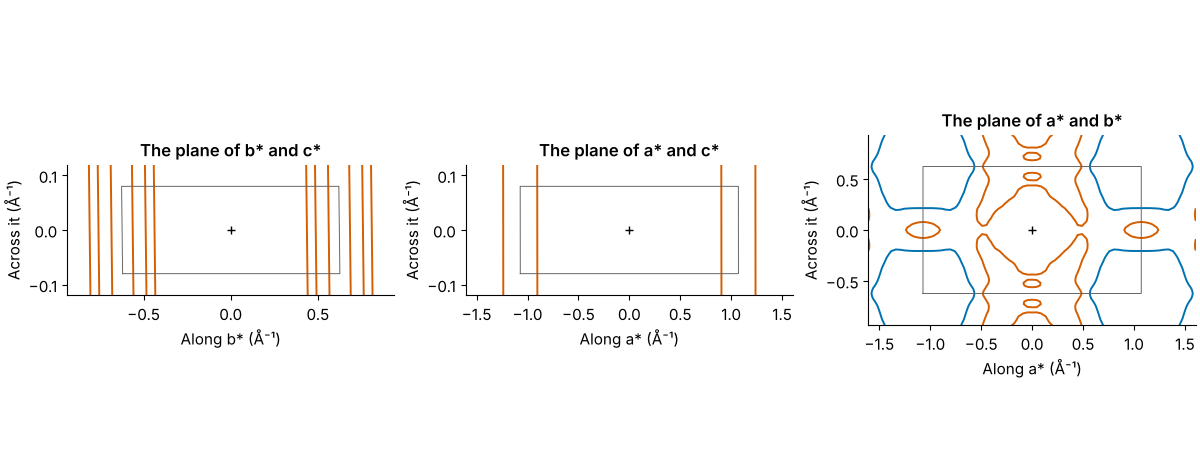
The Fermi surface of SiMo3H22 (S5), cut by three planes through Γ, which the cross marks. The grey outline is one cell of the reciprocal lattice, whose a*, b* and c* lie along the Cartesian directions (1.00, 0.00, −0.01), (0.00, 1.00, −0.04) and (0.00, 0.00, 1.00). A long, thin plane is stretched, so its two axes have different scales. Colours tell the bands apart.

### Conduction

With one time τ between collisions, σ/τ = e² ∑ vv (−∂f/∂E) over a unit volume. At 300 K, in 10¹⁹ S/(m s), it is:

```
    4.994     0.000     0.000
    0.000     3.474    -0.001
    0.000    -0.001     0.000
```

Each principal value gives a plasma energy ħ√(σ/τε₀). With one free path λ instead, σ/λ is the same sum with each term over its speed. In 10¹⁴ S/m² it is:

```
    1.763     0.000     0.000
    0.000     1.326     0.000
    0.000     0.000     0.000
```

2 bands cross the Fermi level, with 0.11 states per eV and atom and a root mean square speed of 0.24×10⁶ m/s. The unscreened plasma energies along the principal axes are under 0.01, 1.3 and 1.6 eV. The product of the resistivity and the free path is 97×10⁻¹⁶ Ω m², the inverse of the mean σ/λ, which is for grains side by side.

| T (K) | Fermi level (meV) | States per eV and atom | σ/τ (S/(m s)) | σ/τ on the coarser mesh | S (μV/K) | S on the coarser mesh |
| --- | --- | --- | --- | --- | --- | --- |
| 300 | +6 | 0.106 | 2.82×10¹⁹ | 2.33×10¹⁹ | −0.9 | −8.7 |
| 600 | +6 | 0.112 | 2.97×10¹⁹ | 2.34×10¹⁹ | −1.5 | −13.0 |
| 900 | +4 | 0.112 | 3.07×10¹⁹ | 2.37×10¹⁹ | −5.7 | −17.9 |

### Limits

With the bands that adjoin them, those at the Fermi level span at least 4.1 eV. A large cell folds its bands, so one band's width doesn't show that the electrons are localised. The crystal conducts over twenty times worse along (0.00, 0.00, 1.00) than across it, so band transport hardly applies that way. A mesh twice as coarse, on the same density, changes the mean σ/τ by 18%, and a Fourier series smooths the places where bands cross. Spin–orbit coupling is left out. The time between collisions wasn't calculated, since that needs the coupling to phonons, so no resistivity is predicted. One time for all carriers often gives a metal's Seebeck coefficient the wrong sign.

